# Simulated properties of K3Na7Li8Si6O3F36, polymorph S18

The nominal charges in K3Na7Li8Si6O3F36 are K +1, Na +1, Li +1, Si +4, O -2 and F -1. A structure search gave the polymorphs and their orderings their names. “The learned potential” is the interatomic potential of that search. Our DFT code, like VASP, is a plane-wave DFT code. These logs supplement a report on the compound, whose other calculations supply the inputs that aren't derived here.

S18, an ordered state, as relaxed in r²SCAN+rVV10 with no U, in fractional coordinates:
P1; a 7.428, b 10.403, c 10.840, α 118.1, β 97.9, γ 92.6
K 0.506 0.354 0.591
K 0.713 0.760 0.768
K 0.443 0.135 0.744
Na 0.469 0.644 0.405
Na 0.137 0.298 0.256
Na 0.678 0.351 0.073
Na 0.582 0.765 0.136
Na 0.271 0.594 0.866
Na 0.961 0.649 0.332
Na 0.972 0.283 0.663
Li 0.094 0.755 0.106
Li 0.136 0.936 0.968
Li 0.791 0.096 0.348
Li 0.973 0.099 0.881
Li 0.383 0.010 0.194
Li 0.359 0.143 0.001
Li 0.736 0.070 0.080
Li 0.126 0.870 0.647
Si 0.165 0.573 0.573
Si 0.767 0.408 0.390
Si 0.758 0.958 0.534
Si 0.185 0.442 0.035
Si 0.805 0.541 0.940
Si 0.116 0.008 0.415
O 0.027 0.540 0.004
O 0.912 0.029 0.474
O 0.981 0.496 0.442
F 0.365 0.652 0.701
F 0.357 0.343 0.058
F 0.600 0.892 0.599
F 0.310 0.987 0.343
F 0.581 0.562 0.886
F 0.557 0.309 0.324
F 0.745 0.576 0.100
F 0.210 0.181 0.542
F 0.647 0.829 0.368
F 0.206 0.355 0.858
F 0.302 0.464 0.462
F 0.699 0.505 0.302
F 0.354 0.579 0.075
F 0.732 0.359 0.874
F 0.623 0.088 0.541
F 0.685 0.533 0.531
F 0.220 0.701 0.520
F 0.209 0.946 0.525
F 0.259 0.108 0.122
F 0.263 0.821 0.036
F 0.584 0.117 0.964
F 0.905 0.991 0.963
F 0.191 0.015 0.835
F 0.628 0.995 0.183
F 0.888 0.828 0.539
F 0.030 0.300 0.010
F 0.850 0.727 0.003
F 0.032 0.073 0.302
F 0.140 0.457 0.640
F 0.829 0.274 0.232
F 0.039 0.829 0.285
F 0.859 0.078 0.709
F 0.845 0.504 0.778
F 0.814 0.300 0.470
F 0.057 0.702 0.696
F 0.183 0.517 0.214
K has 7 to 10 F at 2.51–3.05 Å (uncounted ones from 3.08); Na has 5 to 7 O/F at 2.16–2.70 Å (uncounted ones from 2.68); Li has 4 or 5 O/F at 1.75–2.11 Å; Si has 6 O/F at 1.67–1.77 Å.
By those neighbours, the K polyhedra share corners, edges and faces with one another and form chains; the Na polyhedra share corners and edges with one another and form chains; the Li polyhedra share corners and edges with one another and form chains; the Si polyhedra share corners with one another and form isolated groups. All the bonds between cations and anions together form a three-dimensional network.

A calculation below may use another cell or other axes, or relax the structure again.

## Charges and bonding of K3Na7Li8Si6O3F36 in polymorph S18

It is one ordered structure, in space group P1.

Bader's analysis divides space at the surfaces across which the electron density has no gradient, so that each nucleus has a basin. The basins were found in the density of all electrons, rebuilt from the projector-augmented waves, with the weights of Yu and Trinkle in critic2. The smooth valence density was then added up in them, since a grid can't resolve the cusps at the nuclei.

The cell has 63 atoms, and these vectors in Å, which fix the axes x, y and z and all fractional coordinates: a₁ = (7.4281, 0.0174, 0.0067); a₂ = (-0.5018, 10.3907, 0.0018); a₃ = (-1.4923, -5.1814, 9.4041). The density is that of r²SCAN+rVV10 in VASP at 600 eV, on a 3×2×2 mesh of k-points, and is tabulated on a grid of 128×180×192 points.

```
       N       E                     dE             d eps       ncg     rms          rms(c)
DAV:   1    -0.454994396986E+03   -0.45499E+03   -0.10290E+01  5496   0.166E+01    0.530E+00
DAV:   2    -0.454947899402E+03    0.46498E-01   -0.11257E+00  6056   0.710E+00    0.442E+00
DAV:   3    -0.454919513095E+03    0.28386E-01   -0.16388E-01  6928   0.229E+00    0.191E+00
DAV:   4    -0.454914729106E+03    0.47840E-02   -0.19605E-02  7072   0.846E-01    0.365E-01
DAV:   5    -0.454913396050E+03    0.13331E-02   -0.57809E-03  6392   0.433E-01    0.138E-01
DAV:   6    -0.454912571582E+03    0.82447E-03   -0.10212E-03  6224   0.164E-01    0.926E-02
DAV:   7    -0.454912069371E+03    0.50221E-03   -0.44018E-04  6912   0.160E-01    0.309E-02
DAV:   8    -0.454911838849E+03    0.23052E-03   -0.34425E-04  6376   0.162E-01    0.333E-02
DAV:   9    -0.454911860464E+03   -0.21615E-04   -0.36170E-04  5896   0.926E-02    0.184E-02
DAV:  10    -0.454911864079E+03   -0.36151E-05   -0.25253E-05  3424   0.310E-02
   1 F= -.45491186E+03 E0= -.45491186E+03  d E =-.122954E-22
```

This is critic2's table, with the atoms in order of atomic number. Volumes are in bohr³, each of 0.14818 Å³. The last column has the valence electrons in each basin, and the columns cp, ncp and mult, which label the sites, aren't used. Nor are Pop and Lap, the sums of the whole density and its Laplacian, which the cusps spoil.

```
* Integrated atomic properties
# Integrable properties 1 to 4
# Id   cp   ncp   Name  Z   mult     Volume            Pop             Lap          electrons
  1    1    1      Li   3   --   2.08148916E+01  2.09349715E+00  3.83384294E-02  2.09348415E+00
  2    2    2      Li   3   --   2.21345822E+01  2.08925548E+00 -1.05927381E-01  2.08964341E+00
  3    3    3      Li   3   --   2.04085055E+01  2.09327907E+00 -1.64570288E-01  2.09298173E+00
  4    4    4      Li   3   --   2.04968487E+01  2.09142747E+00  3.12101907E-02  2.09159543E+00
  5    5    5      Li   3   --   2.07722697E+01  2.09219127E+00  1.77249396E-01  2.09223714E+00
  6    6    6      Li   3   --   1.91169705E+01  2.10207700E+00  1.08380740E-01  2.10210756E+00
  7    7    7      Li   3   --   2.13656766E+01  2.09148771E+00  4.05726831E-01  2.09170936E+00
  8    8    8      Li   3   --   2.02970514E+01  2.08691189E+00 -4.21543369E-01  2.08691560E+00
  9    9    9      O    8   --   8.93088469E+01  9.62509994E+00  1.12546683E-01  7.62645439E+00
  10   10   10     O    8   --   8.56203124E+01  9.65592402E+00 -1.95620255E-01  7.62705822E+00
  11   11   11     O    8   --   8.88607567E+01  9.60626753E+00  3.85065159E-02  7.60843554E+00
  12   12   12     F    9   --   1.04705125E+02  9.83941070E+00 -5.05613631E-02  7.86169440E+00
  13   13   13     F    9   --   9.54651131E+01  9.88123585E+00 -3.11708759E-01  7.87125906E+00
  14   14   14     F    9   --   1.02464071E+02  9.85586714E+00 -2.72174029E-01  7.86211732E+00
  15   15   15     F    9   --   1.04322912E+02  9.88006353E+00 -2.88922895E-01  7.87038401E+00
  16   16   16     F    9   --   9.74981898E+01  9.88793817E+00 -2.60541032E-01  7.86587497E+00
  17   17   17     F    9   --   9.98648089E+01  9.84127211E+00  7.53113849E-01  7.85895723E+00
  18   18   18     F    9   --   8.97893431E+01  9.85701137E+00 -1.49554523E-01  7.86795388E+00
  19   19   19     F    9   --   9.28199491E+01  9.86688544E+00 -1.29606918E-01  7.86253651E+00
  20   20   20     F    9   --   1.04553225E+02  9.85687382E+00  9.75176196E-02  7.86692916E+00
  21   21   21     F    9   --   1.00873849E+02  9.86905526E+00  7.92183647E-01  7.87164236E+00
  22   22   22     F    9   --   8.93099558E+01  9.85062785E+00 -3.29902623E-02  7.86488883E+00
  23   23   23     F    9   --   9.17767832E+01  9.86662312E+00  2.18109998E-01  7.86696446E+00
  24   24   24     F    9   --   9.75353607E+01  9.86265501E+00  4.51557649E-01  7.86663714E+00
  25   25   25     F    9   --   9.71650706E+01  9.86277408E+00 -2.01765627E+00  7.86720620E+00
  26   26   26     F    9   --   9.47023902E+01  9.92338412E+00 -2.61123794E-01  7.86595360E+00
  27   27   27     F    9   --   8.91964469E+01  9.89280046E+00  7.16066832E-01  7.86434870E+00
  28   28   28     F    9   --   8.99460415E+01  9.89112926E+00 -1.38790562E+00  7.87193366E+00
  29   29   29     F    9   --   9.17815724E+01  9.88941691E+00  5.07751108E-01  7.86835477E+00
  30   30   30     F    9   --   1.06754836E+02  9.88955174E+00 -3.36570160E-02  7.88745834E+00
  31   31   31     F    9   --   1.25184228E+02  9.89302864E+00 -4.21755406E-01  7.89685114E+00
  32   32   32     F    9   --   1.25241114E+02  9.93052061E+00 -4.84804831E-01  7.88525478E+00
  33   33   33     F    9   --   1.16562320E+02  9.88598662E+00  4.64194694E-01  7.89092979E+00
  34   34   34     F    9   --   1.18558089E+02  9.86269302E+00 -1.21367777E-01  7.89849369E+00
  35   35   35     F    9   --   1.25530449E+02  9.89207472E+00 -8.77587528E-02  7.89326048E+00
  36   36   36     F    9   --   8.90040141E+01  9.86028063E+00 -2.53864922E-01  7.87383003E+00
  37   37   37     F    9   --   9.67982701E+01  1.00058700E+01  1.52454619E+00  7.87538650E+00
  38   38   38     F    9   --   9.90771665E+01  9.87254175E+00 -8.95875595E-01  7.87314499E+00
  39   39   39     F    9   --   1.02234199E+02  9.96563906E+00  8.06078710E-01  7.87571196E+00
  40   40   40     F    9   --   8.70993391E+01  9.87849263E+00 -1.15888612E+00  7.86392757E+00
  41   41   41     F    9   --   9.15648165E+01  9.89097574E+00  4.31851986E-01  7.88064481E+00
  42   42   42     F    9   --   9.58893742E+01  9.90808235E+00 -1.24947812E+00  7.87270500E+00
  43   43   43     F    9   --   9.92030379E+01  9.96741874E+00 -3.44496080E-01  7.87705508E+00
  44   44   44     F    9   --   9.23222585E+01  9.86312913E+00  3.78711684E-01  7.86539518E+00
  45   45   45     F    9   --   8.82414016E+01  9.95539131E+00  7.26930875E-02  7.87510050E+00
  46   46   46     F    9   --   1.00150701E+02  9.85368163E+00  2.68966172E-01  7.87760610E+00
  47   47   47     F    9   --   1.00814711E+02  9.88025627E+00  3.00790451E-02  7.87125038E+00
  48   48   48     Na   11  --   6.41680736E+01  1.02799824E+01  6.27557075E-01  6.07833879E+00
  49   49   49     Na   11  --   5.88536772E+01  1.00162372E+01 -8.81392972E-01  6.09423668E+00
  50   50   50     Na   11  --   5.40447986E+01  1.02247392E+01  1.02283498E+00  6.10473715E+00
  51   51   51     Na   11  --   5.75935471E+01  1.00136607E+01 -2.03913275E-01  6.09567736E+00
  52   52   52     Na   11  --   5.48387472E+01  1.00608452E+01 -1.26122667E+00  6.10289761E+00
  53   53   53     Na   11  --   5.39700208E+01  1.01952522E+01  8.87974735E-01  6.09939192E+00
  54   54   54     Na   11  --   5.50960486E+01  1.00463886E+01  1.90505335E-01  6.09420112E+00
  55   55   55     Si   14  --   1.62425881E+01  1.09158173E+01  3.13282380E+00  6.68184450E-01
  56   56   56     Si   14  --   1.62984053E+01  1.05374440E+01 -2.11310353E-02  6.68241291E-01
  57   57   57     Si   14  --   1.63600473E+01  1.06041966E+01 -6.47799169E-01  6.69267026E-01
  58   58   58     Si   14  --   1.64148079E+01  1.05746827E+01  3.25642264E-01  6.68818828E-01
  59   59   59     Si   14  --   1.62396281E+01  1.06426249E+01  1.08336247E+00  6.69190481E-01
  60   60   60     Si   14  --   1.61893675E+01  1.05513987E+01 -9.18024198E-01  6.64924281E-01
  61   61   61     K    19  --   1.24124897E+02  1.79416143E+01 -4.56403098E-01  8.09429585E+00
  62   62   62     K    19  --   1.33612570E+02  1.77834730E+01 -6.62779399E-02  8.09100538E+00
  63   63   63     K    19  --   1.22797679E+02  1.78221276E+01 -1.37561993E-01  8.10432767E+00
------------------------------------------------------------------------------------------------
  Sum                            4.90004215E+03  5.89768542E+02  4.25043334E-12  3.94000001E+02
```

critic2 took 17.7 s, reading the grids included, with 16 threads (AMD EPYC).

The basins hold 394.000 of the cell's 394 valence electrons, and fill 726.11 of its 726.11 Å³. An atom's charge is the valence count that the calculation gives it, less the electrons N in its basin. Its radius is that of a sphere of the basin's volume.

| Site | Atoms | Fractional position | Valence | N | Charge (e) | Volume (Å³) | Radius (Å) |
| --- | --- | --- | --- | --- | --- | --- | --- |
| K1 | 1 | 0.506 0.354 0.591 | 9 | 8.094 | +0.906 | 18.39 | 1.64 |
| K2 | 1 | 0.713 0.760 0.768 | 9 | 8.091 | +0.909 | 19.80 | 1.68 |
| K3 | 1 | 0.443 0.135 0.744 | 9 | 8.104 | +0.896 | 18.20 | 1.63 |
| Na1 | 1 | 0.469 0.644 0.405 | 7 | 6.078 | +0.922 | 9.51 | 1.31 |
| Na2 | 1 | 0.137 0.298 0.256 | 7 | 6.094 | +0.906 | 8.72 | 1.28 |
| Na3 | 1 | 0.678 0.351 0.073 | 7 | 6.105 | +0.895 | 8.01 | 1.24 |
| Na4 | 1 | 0.582 0.765 0.136 | 7 | 6.096 | +0.904 | 8.53 | 1.27 |
| Na5 | 1 | 0.271 0.594 0.866 | 7 | 6.103 | +0.897 | 8.13 | 1.25 |
| Na6 | 1 | 0.961 0.649 0.332 | 7 | 6.099 | +0.901 | 8.00 | 1.24 |
| Na7 | 1 | 0.972 0.283 0.663 | 7 | 6.094 | +0.906 | 8.16 | 1.25 |
| Li1 | 1 | 0.094 0.754 0.106 | 3 | 2.094 | +0.906 | 3.08 | 0.90 |
| Li2 | 1 | 0.136 0.936 0.968 | 3 | 2.090 | +0.910 | 3.28 | 0.92 |
| Li3 | 1 | 0.791 0.096 0.348 | 3 | 2.093 | +0.907 | 3.02 | 0.90 |
| Li4 | 1 | 0.973 0.099 0.881 | 3 | 2.092 | +0.908 | 3.04 | 0.90 |
| Li5 | 1 | 0.383 0.010 0.194 | 3 | 2.092 | +0.908 | 3.08 | 0.90 |
| Li6 | 1 | 0.359 0.143 0.001 | 3 | 2.102 | +0.898 | 2.83 | 0.88 |
| Li7 | 1 | 0.736 0.070 0.080 | 3 | 2.092 | +0.908 | 3.17 | 0.91 |
| Li8 | 1 | 0.126 0.870 0.647 | 3 | 2.087 | +0.913 | 3.01 | 0.90 |
| Si1 | 1 | 0.165 0.573 0.573 | 4 | 0.668 | +3.332 | 2.41 | 0.83 |
| Si2 | 1 | 0.767 0.408 0.390 | 4 | 0.668 | +3.332 | 2.42 | 0.83 |
| Si3 | 1 | 0.758 0.958 0.534 | 4 | 0.669 | +3.331 | 2.42 | 0.83 |
| Si4 | 1 | 0.185 0.442 0.035 | 4 | 0.669 | +3.331 | 2.43 | 0.83 |
| Si5 | 1 | 0.805 0.541 0.940 | 4 | 0.669 | +3.331 | 2.41 | 0.83 |
| Si6 | 1 | 0.116 0.008 0.415 | 4 | 0.665 | +3.335 | 2.40 | 0.83 |
| O1 | 1 | 0.027 0.540 0.004 | 6 | 7.627 | -1.627 | 13.23 | 1.47 |
| O2 | 1 | 0.912 0.029 0.474 | 6 | 7.627 | -1.627 | 12.69 | 1.45 |
| O3 | 1 | 0.981 0.496 0.442 | 6 | 7.608 | -1.608 | 13.17 | 1.46 |
| F1 | 1 | 0.365 0.652 0.701 | 7 | 7.862 | -0.862 | 15.52 | 1.55 |
| F2 | 1 | 0.357 0.343 0.058 | 7 | 7.871 | -0.871 | 14.15 | 1.50 |
| F3 | 1 | 0.600 0.892 0.599 | 7 | 7.862 | -0.862 | 15.18 | 1.54 |
| F4 | 1 | 0.310 0.987 0.343 | 7 | 7.870 | -0.870 | 15.46 | 1.55 |
| F5 | 1 | 0.581 0.562 0.886 | 7 | 7.866 | -0.866 | 14.45 | 1.51 |
| F6 | 1 | 0.557 0.309 0.324 | 7 | 7.859 | -0.859 | 14.80 | 1.52 |
| F7 | 1 | 0.745 0.576 0.100 | 7 | 7.868 | -0.868 | 13.31 | 1.47 |
| F8 | 1 | 0.210 0.181 0.542 | 7 | 7.862 | -0.862 | 13.75 | 1.49 |
| F9 | 1 | 0.647 0.829 0.368 | 7 | 7.867 | -0.867 | 15.49 | 1.55 |
| F10 | 1 | 0.206 0.355 0.858 | 7 | 7.872 | -0.872 | 14.95 | 1.53 |
| F11 | 1 | 0.302 0.464 0.462 | 7 | 7.865 | -0.865 | 13.23 | 1.47 |
| F12 | 1 | 0.699 0.505 0.302 | 7 | 7.867 | -0.867 | 13.60 | 1.48 |
| F13 | 1 | 0.354 0.579 0.075 | 7 | 7.867 | -0.867 | 14.45 | 1.51 |
| F14 | 1 | 0.732 0.359 0.874 | 7 | 7.867 | -0.867 | 14.40 | 1.51 |
| F15 | 1 | 0.623 0.088 0.541 | 7 | 7.866 | -0.866 | 14.03 | 1.50 |
| F16 | 1 | 0.685 0.533 0.531 | 7 | 7.864 | -0.864 | 13.22 | 1.47 |
| F17 | 1 | 0.220 0.701 0.520 | 7 | 7.872 | -0.872 | 13.33 | 1.47 |
| F18 | 1 | 0.209 0.946 0.525 | 7 | 7.868 | -0.868 | 13.60 | 1.48 |
| F19 | 1 | 0.259 0.108 0.122 | 7 | 7.888 | -0.888 | 15.82 | 1.56 |
| F20 | 1 | 0.263 0.821 0.036 | 7 | 7.897 | -0.897 | 18.55 | 1.64 |
| F21 | 1 | 0.584 0.117 0.964 | 7 | 7.885 | -0.885 | 18.56 | 1.64 |
| F22 | 1 | 0.905 0.991 0.963 | 7 | 7.891 | -0.891 | 17.27 | 1.60 |
| F23 | 1 | 0.191 0.015 0.835 | 7 | 7.899 | -0.899 | 17.57 | 1.61 |
| F24 | 1 | 0.628 0.995 0.183 | 7 | 7.893 | -0.893 | 18.60 | 1.64 |
| F25 | 1 | 0.888 0.828 0.539 | 7 | 7.874 | -0.874 | 13.19 | 1.47 |
| F26 | 1 | 0.030 0.300 0.010 | 7 | 7.875 | -0.875 | 14.34 | 1.51 |
| F27 | 1 | 0.850 0.727 0.003 | 7 | 7.873 | -0.873 | 14.68 | 1.52 |
| F28 | 1 | 0.032 0.073 0.302 | 7 | 7.876 | -0.876 | 15.15 | 1.53 |
| F29 | 1 | 0.140 0.457 0.640 | 7 | 7.864 | -0.864 | 12.91 | 1.46 |
| F30 | 1 | 0.829 0.274 0.232 | 7 | 7.881 | -0.881 | 13.57 | 1.48 |
| F31 | 1 | 0.039 0.829 0.285 | 7 | 7.873 | -0.873 | 14.21 | 1.50 |
| F32 | 1 | 0.859 0.078 0.709 | 7 | 7.877 | -0.877 | 14.70 | 1.52 |
| F33 | 1 | 0.845 0.504 0.778 | 7 | 7.865 | -0.865 | 13.68 | 1.48 |
| F34 | 1 | 0.814 0.300 0.470 | 7 | 7.875 | -0.875 | 13.08 | 1.46 |
| F35 | 1 | 0.057 0.702 0.696 | 7 | 7.878 | -0.878 | 14.84 | 1.52 |
| F36 | 1 | 0.183 0.517 0.214 | 7 | 7.871 | -0.871 | 14.94 | 1.53 |

For an error bar the charges were found again in r²SCAN with lighter settings: 500 eV, a 2×1×1 mesh, a grid of 108×144×150 points and no rVV10.

```
* Integrated atomic properties
# Integrable properties 1 to 4
# Id   cp   ncp   Name  Z   mult     Volume            Pop             Lap          electrons
  1    1    1      Li   3   --   2.09079500E+01  2.09341232E+00 -1.38151729E-02  2.09315826E+00
  2    2    2      Li   3   --   2.22682708E+01  2.08943456E+00 -2.60924933E-03  2.08984594E+00
  3    3    3      Li   3   --   2.05457889E+01  2.09233278E+00  5.64109300E-01  2.09310452E+00
  4    4    4      Li   3   --   2.05846485E+01  2.09236699E+00 -8.92059584E-02  2.09123554E+00
  5    5    5      Li   3   --   2.09194785E+01  2.09152177E+00 -3.59962806E-01  2.09205828E+00
  6    6    6      Li   3   --   1.93426397E+01  2.10184942E+00  2.10919020E-01  2.10247074E+00
  7    7    7      Li   3   --   2.14872548E+01  2.09154608E+00 -3.06635243E-02  2.09147760E+00
  8    8    8      Li   3   --   2.02825484E+01  2.08561585E+00 -1.49983233E-01  2.08622150E+00
  9    9    9      O    8   --   8.96404674E+01  9.67652526E+00 -3.16056716E-01  7.62687043E+00
  10   10   10     O    8   --   8.57286374E+01  9.63706515E+00 -1.28404074E+00  7.62570446E+00
  11   11   11     O    8   --   8.90242282E+01  9.62447984E+00  2.10339268E-01  7.60713577E+00
  12   12   12     F    9   --   1.04797169E+02  9.84847489E+00  2.80345184E-01  7.86254992E+00
  13   13   13     F    9   --   9.56382707E+01  9.81292341E+00  3.66835225E-01  7.87204376E+00
  14   14   14     F    9   --   1.02352344E+02  9.84050039E+00  1.19257653E+00  7.86203575E+00
  15   15   15     F    9   --   1.04560884E+02  9.81648581E+00  5.27955372E-02  7.87205002E+00
  16   16   16     F    9   --   9.75353398E+01  9.96143575E+00  8.35949469E-03  7.86753190E+00
  17   17   17     F    9   --   9.99977256E+01  9.84708516E+00 -3.65099833E-01  7.85976683E+00
  18   18   18     F    9   --   8.96693505E+01  9.88677229E+00  6.75618568E+00  7.86662662E+00
  19   19   19     F    9   --   9.27227127E+01  9.84314308E+00 -3.37781834E-01  7.86153964E+00
  20   20   20     F    9   --   1.04292911E+02  9.86454693E+00  1.53830244E-02  7.86600195E+00
  21   21   21     F    9   --   1.00652857E+02  9.88064307E+00  1.33232724E+00  7.86974947E+00
  22   22   22     F    9   --   8.91620973E+01  9.81661766E+00  1.50086796E-02  7.86484801E+00
  23   23   23     F    9   --   9.14511122E+01  9.80303299E+00 -3.69422894E+00  7.86549395E+00
  24   24   24     F    9   --   9.74292575E+01  9.86223783E+00 -2.22593932E+00  7.86652332E+00
  25   25   25     F    9   --   9.70594057E+01  9.89234254E+00 -2.73488463E-01  7.86631925E+00
  26   26   26     F    9   --   9.47597013E+01  9.84673797E+00 -1.85630067E-01  7.86645897E+00
  27   27   27     F    9   --   8.91129137E+01  9.91740693E+00  8.56596967E-01  7.86293921E+00
  28   28   28     F    9   --   8.98909228E+01  1.00468058E+01  6.79090526E-01  7.87128900E+00
  29   29   29     F    9   --   9.16211422E+01  9.84112276E+00 -1.13864217E+00  7.86729296E+00
  30   30   30     F    9   --   1.06630373E+02  9.86328190E+00 -8.56579004E-02  7.88786413E+00
  31   31   31     F    9   --   1.24764570E+02  9.87866789E+00  1.83659101E-01  7.89631778E+00
  32   32   32     F    9   --   1.24937765E+02  9.90373235E+00  1.29819929E+00  7.88529088E+00
  33   33   33     F    9   --   1.16672070E+02  9.85860132E+00  3.94901690E-02  7.89178379E+00
  34   34   34     F    9   --   1.18558628E+02  9.88381118E+00  1.72673391E-01  7.89874541E+00
  35   35   35     F    9   --   1.25180277E+02  9.90092794E+00  2.08952109E-01  7.89394809E+00
  36   36   36     F    9   --   8.89627085E+01  9.95444243E+00 -1.74725330E+00  7.87424693E+00
  37   37   37     F    9   --   9.68932295E+01  9.83446945E+00  5.71903830E-02  7.87641096E+00
  38   38   38     F    9   --   9.93233385E+01  9.83901879E+00  2.82827717E+00  7.87291648E+00
  39   39   39     F    9   --   1.02111836E+02  9.81958658E+00 -2.27865475E+00  7.87487299E+00
  40   40   40     F    9   --   8.70158964E+01  1.00565171E+01 -9.60212290E-01  7.86295372E+00
  41   41   41     F    9   --   9.12655512E+01  9.81377936E+00 -6.33560502E-02  7.87889637E+00
  42   42   42     F    9   --   9.57646711E+01  9.84864101E+00 -7.63078415E-01  7.87187914E+00
  43   43   43     F    9   --   9.90455506E+01  9.86356279E+00  4.78628382E-01  7.87660336E+00
  44   44   44     F    9   --   9.21271257E+01  9.84197823E+00  4.20421356E+00  7.86349639E+00
  45   45   45     F    9   --   8.80567060E+01  9.86061149E+00 -2.99497688E+00  7.87383304E+00
  46   46   46     F    9   --   1.00191836E+02  9.89103194E+00 -5.17401601E-02  7.87755310E+00
  47   47   47     F    9   --   1.00514756E+02  9.84904856E+00  6.02430247E-01  7.86950205E+00
  48   48   48     Na   11  --   6.45377910E+01  1.00757665E+01  2.79867755E-01  6.07907848E+00
  49   49   49     Na   11  --   5.89699495E+01  1.00364183E+01 -9.74794536E-02  6.09423465E+00
  50   50   50     Na   11  --   5.41758302E+01  1.00150359E+01  7.09263163E-01  6.10569151E+00
  51   51   51     Na   11  --   5.77804042E+01  1.00490842E+01 -5.87699627E-01  6.09618285E+00
  52   52   52     Na   11  --   5.49113969E+01  1.00001474E+01 -3.97585721E-01  6.10341165E+00
  53   53   53     Na   11  --   5.41291669E+01  1.00260348E+01  7.73346596E-01  6.10009956E+00
  54   54   54     Na   11  --   5.52726150E+01  1.00364607E+01  6.79619888E-01  6.09495876E+00
  55   55   55     Si   14  --   1.62554585E+01  1.05343876E+01  5.03105199E-01  6.69381303E-01
  56   56   56     Si   14  --   1.63466790E+01  1.06014591E+01  3.76812709E+00  6.70652931E-01
  57   57   57     Si   14  --   1.63633693E+01  1.15078918E+01  3.01898519E+00  6.70202887E-01
  58   58   58     Si   14  --   1.64173617E+01  1.04914213E+01  1.22573782E-02  6.69739306E-01
  59   59   59     Si   14  --   1.62593871E+01  1.16497315E+01 -1.24691114E+01  6.70726079E-01
  60   60   60     Si   14  --   1.62097905E+01  1.04994523E+01  3.93185688E+00  6.66565479E-01
  61   61   61     K    19  --   1.24259278E+02  1.78821504E+01 -5.85626130E-01  8.09504999E+00
  62   62   62     K    19  --   1.33822568E+02  1.81512754E+01 -2.57798698E+00  8.09122746E+00
  63   63   63     K    19  --   1.22876184E+02  1.78150940E+01 -1.63447511E-01  8.10534109E+00
------------------------------------------------------------------------------------------------
  Sum                            4.90004215E+03  5.90437987E+02 -1.85024218E-12  3.94000002E+02
```

critic2 took 12.4 s, reading the grids included, with 16 threads (AMD EPYC).

Then they were found with those settings in the hybrid HSE06.

```
       N       E                     dE             d eps       ncg     rms          rms(c)
DAV:   1    -0.423472046443E+03   -0.42347E+03   -0.35100E+00  1048   0.876E+00    0.316E+00
DAV:   2    -0.423511124908E+03   -0.39078E-01   -0.33443E-01  1336   0.283E+00    0.275E+00
DAV:   3    -0.423504442997E+03    0.66819E-02   -0.25025E-02  1224   0.690E-01    0.212E+00
DAV:   4    -0.423501222443E+03    0.32206E-02   -0.76747E-03   864   0.415E-01    0.162E+00
DAV:   5    -0.423499936942E+03    0.12855E-02   -0.24706E-03   600   0.236E-01    0.124E+00
DAV:   6    -0.423499318144E+03    0.61880E-03   -0.11688E-03   504   0.203E-01    0.937E-01
DAV:   7    -0.423499025268E+03    0.29288E-03   -0.10440E-03   480   0.197E-01    0.709E-01
DAV:   8    -0.423498916361E+03    0.10891E-03   -0.95219E-04   464   0.185E-01    0.536E-01
DAV:   9    -0.423498902862E+03    0.13499E-04   -0.83615E-04   464   0.174E-01    0.406E-01
DAV:  10    -0.423498931500E+03   -0.28638E-04   -0.70063E-04   464   0.158E-01    0.308E-01
DAV:  11    -0.423498973597E+03   -0.42097E-04   -0.55925E-04   464   0.142E-01    0.235E-01
DAV:  12    -0.423499014482E+03   -0.40886E-04   -0.42927E-04   464   0.124E-01    0.179E-01
DAV:  13    -0.423499048424E+03   -0.33942E-04   -0.31841E-04   464   0.108E-01    0.138E-01
DAV:  14    -0.423499073971E+03   -0.25547E-04   -0.23014E-04   464   0.911E-02
   1 F= -.42349907E+03 E0= -.42349907E+03  d E =-.108854E-46
```

```
* Integrated atomic properties
# Integrable properties 1 to 4
# Id   cp   ncp   Name  Z   mult     Volume            Pop             Lap          electrons
  1    1    1      Li   3   --   2.10830688E+01  2.09529346E+00 -1.38480517E-02  2.09499638E+00
  2    2    2      Li   3   --   2.24630949E+01  2.09129158E+00 -5.29618180E-02  2.09168334E+00
  3    3    3      Li   3   --   2.07129579E+01  2.09400011E+00  5.35943567E-01  2.09473955E+00
  4    4    4      Li   3   --   2.07326897E+01  2.09411627E+00 -8.16074251E-02  2.09294085E+00
  5    5    5      Li   3   --   2.10662968E+01  2.09328844E+00 -3.61438107E-01  2.09378550E+00
  6    6    6      Li   3   --   1.94818132E+01  2.10371791E+00  2.19744706E-01  2.10430115E+00
  7    7    7      Li   3   --   2.16004773E+01  2.09323762E+00 -2.73220946E-02  2.09312237E+00
  8    8    8      Li   3   --   2.04109315E+01  2.08687875E+00 -1.60154224E-01  2.08745293E+00
  9    9    9      O    8   --   8.93465786E+01  9.66636814E+00 -2.44351605E-01  7.61680597E+00
  10   10   10     O    8   --   8.54340059E+01  9.62645887E+00 -1.26949715E+00  7.61511917E+00
  11   11   11     O    8   --   8.87463867E+01  9.61464707E+00  1.80685016E-01  7.59741555E+00
  12   12   12     F    9   --   1.04804630E+02  9.84732593E+00  2.53173556E-01  7.86152970E+00
  13   13   13     F    9   --   9.55578656E+01  9.81064870E+00  3.71784119E-01  7.86984264E+00
  14   14   14     F    9   --   1.02310634E+02  9.83923802E+00  1.22391286E+00  7.86079116E+00
  15   15   15     F    9   --   1.04529815E+02  9.81411825E+00  5.78089415E-02  7.86966122E+00
  16   16   16     F    9   --   9.74064772E+01  9.96014289E+00  1.17658799E-02  7.86640144E+00
  17   17   17     F    9   --   1.00076085E+02  9.84589183E+00 -3.80895577E-01  7.85866953E+00
  18   18   18     F    9   --   8.95604287E+01  9.88485866E+00  6.59784555E+00  7.86473632E+00
  19   19   19     F    9   --   9.26245809E+01  9.84196038E+00 -3.19001483E-01  7.86036681E+00
  20   20   20     F    9   --   1.04221707E+02  9.86262037E+00  2.28110070E-02  7.86412790E+00
  21   21   21     F    9   --   1.00641201E+02  9.87938134E+00  1.28887707E+00  7.86861363E+00
  22   22   22     F    9   --   8.90614260E+01  9.81505555E+00 -5.43514922E-02  7.86335116E+00
  23   23   23     F    9   --   9.13163407E+01  9.80085860E+00 -3.54894428E+00  7.86337751E+00
  24   24   24     F    9   --   9.73749414E+01  9.86036948E+00 -2.18967740E+00  7.86470427E+00
  25   25   25     F    9   --   9.69970613E+01  9.89099025E+00 -3.47273348E-01  7.86507285E+00
  26   26   26     F    9   --   9.47066413E+01  9.84583338E+00 -1.05307075E-01  7.86552776E+00
  27   27   27     F    9   --   8.90726982E+01  9.91644140E+00  8.45328579E-01  7.86206410E+00
  28   28   28     F    9   --   8.96986053E+01  1.00443180E+01  6.18657836E-01  7.86886630E+00
  29   29   29     F    9   --   9.15570463E+01  9.83946402E+00 -1.04407554E+00  7.86555568E+00
  30   30   30     F    9   --   1.06253494E+02  9.86127169E+00 -1.60557492E-01  7.88578035E+00
  31   31   31     F    9   --   1.24546485E+02  9.87771309E+00  1.99002092E-01  7.89543185E+00
  32   32   32     F    9   --   1.24761909E+02  9.90443216E+00  1.27558370E+00  7.88590376E+00
  33   33   33     F    9   --   1.16118740E+02  9.85817224E+00  1.65978075E-02  7.89119303E+00
  34   34   34     F    9   --   1.18390442E+02  9.88312129E+00  2.39691494E-01  7.89797695E+00
  35   35   35     F    9   --   1.24864163E+02  9.89956123E+00  1.51582276E-01  7.89263620E+00
  36   36   36     F    9   --   8.89258715E+01  9.95216057E+00 -1.65629158E+00  7.87196532E+00
  37   37   37     F    9   --   9.68423671E+01  9.83216988E+00  7.50065888E-02  7.87417740E+00
  38   38   38     F    9   --   9.93126697E+01  9.83706189E+00  2.80754888E+00  7.87100882E+00
  39   39   39     F    9   --   1.02148677E+02  9.81764316E+00 -2.21010476E+00  7.87290327E+00
  40   40   40     F    9   --   8.68934063E+01  1.00543765E+01 -9.55707132E-01  7.86093121E+00
  41   41   41     F    9   --   9.11392903E+01  9.81153264E+00 -6.39024254E-02  7.87668424E+00
  42   42   42     F    9   --   9.56919518E+01  9.84600842E+00 -7.94797723E-01  7.86922919E+00
  43   43   43     F    9   --   9.89805722E+01  9.86144690E+00  5.41282776E-01  7.87448981E+00
  44   44   44     F    9   --   9.20932600E+01  9.84060951E+00  4.27293296E+00  7.86219466E+00
  45   45   45     F    9   --   8.79566356E+01  9.85846565E+00 -3.10550845E+00  7.87172986E+00
  46   46   46     F    9   --   1.00144605E+02  9.88929411E+00 -7.08400663E-02  7.87587123E+00
  47   47   47     F    9   --   1.00404589E+02  9.84712629E+00  5.41465974E-01  7.86768740E+00
  48   48   48     Na   11  --   6.49068707E+01  1.00746364E+01  3.72817931E-01  6.07825635E+00
  49   49   49     Na   11  --   5.92417027E+01  1.00354840E+01 -1.10464098E-01  6.09344339E+00
  50   50   50     Na   11  --   5.43585008E+01  1.00138217E+01  7.43164136E-01  6.10459049E+00
  51   51   51     Na   11  --   5.79750961E+01  1.00480822E+01 -5.84890789E-01  6.09529681E+00
  52   52   52     Na   11  --   5.50950608E+01  9.99890069E+00 -4.41716725E-01  6.10229680E+00
  53   53   53     Na   11  --   5.43217862E+01  1.00248865E+01  7.96937405E-01  6.09909566E+00
  54   54   54     Na   11  --   5.54870897E+01  1.00353565E+01  6.42249728E-01  6.09397960E+00
  55   55   55     Si   14  --   1.64034214E+01  1.05508976E+01  5.56603963E-01  6.85264223E-01
  56   56   56     Si   14  --   1.64951169E+01  1.06179100E+01  3.76616837E+00  6.86480555E-01
  57   57   57     Si   14  --   1.65120583E+01  1.15244559E+01  2.93655702E+00  6.86127928E-01
  58   58   58     Si   14  --   1.65667152E+01  1.05078884E+01  1.72016198E-02  6.85592818E-01
  59   59   59     Si   14  --   1.64062853E+01  1.16661940E+01 -1.22643770E+01  6.86560046E-01
  60   60   60     Si   14  --   1.63559664E+01  1.05159462E+01  3.81327095E+00  6.82412247E-01
  61   61   61     K    19  --   1.24452941E+02  1.78767874E+01 -5.89303982E-01  8.09029444E+00
  62   62   62     K    19  --   1.34108294E+02  1.81464665E+01 -2.67072027E+00  8.08681457E+00
  63   63   63     K    19  --   1.22947797E+02  1.78092451E+01 -1.18917324E-01  8.09986929E+00
  64    --   --    ??   --  --   3.41830283E-01  2.06849282E-04  4.80218318E-03  2.09587145E-04
------------------------------------------------------------------------------------------------
  Sum                            4.90004215E+03  5.90438148E+02 -1.99843180E-12  3.94000002E+02
```

The error bar is the root of the sum of the squares of the two changes in each element's mean. It covers the settings and the choice between these two functionals, and not the choice of how to divide space.

| Element | First run (e) | Lighter settings (e) | HSE06 (e) | ± |
| --- | --- | --- | --- | --- |
| K | +0.903 | +0.903 | +0.908 | 0.005 |
| Na | +0.904 | +0.904 | +0.905 | 0.001 |
| Li | +0.907 | +0.908 | +0.906 | 0.002 |
| Si | +3.332 | +3.330 | +3.315 | 0.016 |
| O | -1.621 | -1.620 | -1.610 | 0.010 |
| F | -0.873 | -0.873 | -0.871 | 0.002 |

Hirshfeld's rule divides space otherwise. It shares the density at each point among the atoms in proportion to their free, neutral densities, and usually gives smaller charges. Here it was applied to the smooth valence density of the first run.

```
* Integrated atomic properties
# Integrable properties 1 to 4
# Id   cp   ncp   Name  Z   mult     Volume            Pop             Lap          electrons
  1    1    1      Li   3   --   7.83514153E+01  2.79746552E+00  2.74821435E+00  2.77521774E+00
  2    2    2      Li   3   --   8.67792223E+01  2.77349177E+00  2.66095605E+00  2.76279971E+00
  3    3    3      Li   3   --   7.49308578E+01  2.80890120E+00  2.78854989E+00  2.78623988E+00
  4    4    4      Li   3   --   8.13820503E+01  2.79320190E+00  2.77602534E+00  2.77814468E+00
  5    5    5      Li   3   --   8.71845157E+01  2.78193839E+00  2.74624781E+00  2.76754588E+00
  6    6    6      Li   3   --   7.98839517E+01  2.81012423E+00  2.76256311E+00  2.79242144E+00
  7    7    7      Li   3   --   8.88965290E+01  2.77787561E+00  2.70614846E+00  2.76421436E+00
  8    8    8      Li   3   --   7.90374220E+01  2.80407973E+00  2.89516633E+00  2.78476783E+00
  9    9    9      O    8   --   5.15683115E+01  8.31200331E+00 -2.94238759E+00  6.30211620E+00
  10   10   10     O    8   --   5.05584969E+01  8.35240863E+00 -2.89694983E+00  6.31271939E+00
  11   11   11     O    8   --   5.20385253E+01  8.31003210E+00 -2.89624368E+00  6.29765235E+00
  12   12   12     F    9   --   6.30038986E+01  9.17132139E+00 -2.49589209E+00  7.18964403E+00
  13   13   13     F    9   --   5.89380386E+01  9.16476751E+00 -2.65911591E+00  7.15249259E+00
  14   14   14     F    9   --   6.39717551E+01  9.17956644E+00 -2.49919422E+00  7.18136041E+00
  15   15   15     F    9   --   6.18045468E+01  9.16788175E+00 -2.60211841E+00  7.15538905E+00
  16   16   16     F    9   --   6.12006487E+01  9.20492422E+00 -2.54465101E+00  7.17876939E+00
  17   17   17     F    9   --   6.11538421E+01  9.13217921E+00 -2.62161039E+00  7.14477898E+00
  18   18   18     F    9   --   5.83223168E+01  9.15255885E+00 -2.57568307E+00  7.15869492E+00
  19   19   19     F    9   --   6.03623383E+01  9.18252301E+00 -2.54905859E+00  7.17313297E+00
  20   20   20     F    9   --   6.27260852E+01  9.15043284E+00 -2.60098512E+00  7.15552240E+00
  21   21   21     F    9   --   6.16019916E+01  9.15686726E+00 -2.63252763E+00  7.15497047E+00
  22   22   22     F    9   --   5.86195050E+01  9.16542547E+00 -2.52123112E+00  7.17465705E+00
  23   23   23     F    9   --   5.88535309E+01  9.17217549E+00 -2.54726943E+00  7.16797101E+00
  24   24   24     F    9   --   5.98416052E+01  9.15142186E+00 -2.62625178E+00  7.15032404E+00
  25   25   25     F    9   --   6.11985090E+01  9.15635266E+00 -2.60169381E+00  7.15575990E+00
  26   26   26     F    9   --   6.07928127E+01  9.22504748E+00 -2.59785198E+00  7.16271928E+00
  27   27   27     F    9   --   5.96742678E+01  9.21054454E+00 -2.52792047E+00  7.17660101E+00
  28   28   28     F    9   --   5.77271050E+01  9.18529541E+00 -2.59655775E+00  7.16335526E+00
  29   29   29     F    9   --   5.88031414E+01  9.18801113E+00 -2.60224926E+00  7.16309339E+00
  30   30   30     F    9   --   6.35078996E+01  9.31974502E+00 -2.08862111E+00  7.32634041E+00
  31   31   31     F    9   --   6.67133390E+01  9.29766097E+00 -2.20704105E+00  7.30743716E+00
  32   32   32     F    9   --   6.80019355E+01  9.37722142E+00 -2.05898787E+00  7.33768784E+00
  33   33   33     F    9   --   6.63883235E+01  9.31804804E+00 -2.12468769E+00  7.33034870E+00
  34   34   34     F    9   --   6.55793525E+01  9.25977473E+00 -2.26067609E+00  7.30277937E+00
  35   35   35     F    9   --   6.75273823E+01  9.31081595E+00 -2.12981689E+00  7.31906716E+00
  36   36   36     F    9   --   5.73004913E+01  9.14310507E+00 -2.64517450E+00  7.15385017E+00
  37   37   37     F    9   --   5.85510809E+01  9.26424827E+00 -2.76624033E+00  7.13120795E+00
  38   38   38     F    9   --   6.01903561E+01  9.14818291E+00 -2.68339412E+00  7.14605675E+00
  39   39   39     F    9   --   6.01632889E+01  9.22513272E+00 -2.74932283E+00  7.13238423E+00
  40   40   40     F    9   --   5.79261339E+01  9.18040291E+00 -2.54710105E+00  7.16015608E+00
  41   41   41     F    9   --   5.68416324E+01  9.15706967E+00 -2.74231088E+00  7.14442647E+00
  42   42   42     F    9   --   5.86058646E+01  9.19746955E+00 -2.62531890E+00  7.15994047E+00
  43   43   43     F    9   --   5.99159478E+01  9.24656301E+00 -2.68353930E+00  7.15438083E+00
  44   44   44     F    9   --   6.06509757E+01  9.15997931E+00 -2.56508700E+00  7.15674486E+00
  45   45   45     F    9   --   5.72617130E+01  9.24076908E+00 -2.65176778E+00  7.15777709E+00
  46   46   46     F    9   --   6.09589013E+01  9.12293263E+00 -2.69702331E+00  7.14304105E+00
  47   47   47     F    9   --   6.10080798E+01  9.16691921E+00 -2.62499210E+00  7.15309539E+00
  48   48   48     Na   11  --   1.25917457E+02  1.08734352E+01  2.46819826E+00  6.67010945E+00
  49   49   49     Na   11  --   1.11373366E+02  1.06086956E+01  2.28635159E+00  6.68813636E+00
  50   50   50     Na   11  --   1.05388311E+02  1.08309653E+01  2.33559606E+00  6.71211842E+00
  51   51   51     Na   11  --   1.16756971E+02  1.05972151E+01  2.27738079E+00  6.68195769E+00
  52   52   52     Na   11  --   1.08695344E+02  1.06655246E+01  2.29391254E+00  6.70742645E+00
  53   53   53     Na   11  --   1.02447755E+02  1.08194837E+01  2.45643654E+00  6.72160308E+00
  54   54   54     Na   11  --   1.03967813E+02  1.06722915E+01  2.42984440E+00  6.71882854E+00
  55   55   55     Si   14  --   9.80015185E+01  1.37837030E+01  8.98292950E+00  3.57859697E+00
  56   56   56     Si   14  --   9.67682346E+01  1.33967316E+01  8.91116641E+00  3.56964251E+00
  57   57   57     Si   14  --   9.94183448E+01  1.34558024E+01  8.90360411E+00  3.56344164E+00
  58   58   58     Si   14  --   9.99680010E+01  1.34122619E+01  8.85067610E+00  3.54776187E+00
  59   59   59     Si   14  --   9.78692112E+01  1.35125165E+01  8.93463701E+00  3.58209353E+00
  60   60   60     Si   14  --   1.00011185E+02  1.33996015E+01  8.90149677E+00  3.55828490E+00
  61   61   61     K    19  --   1.69622581E+02  1.85026609E+01  2.75336182E+00  8.64917148E+00
  62   62   62     K    19  --   1.84671390E+02  1.83109296E+01  2.53667798E+00  8.61760978E+00
  63   63   63     K    19  --   1.72864727E+02  1.83518640E+01  2.58240473E+00  8.63342072E+00
------------------------------------------------------------------------------------------------
  Sum                            4.90004215E+03  5.89768542E+02 -5.82329740E-11  3.94000001E+02
```

critic2 took 59.7 s, reading the grids included, with 16 threads (AMD EPYC).

| Element | Valence | Mean N | Hirshfeld charge (e) | Bader charge (e) |
| --- | --- | --- | --- | --- |
| K | 9 | 8.633 | +0.367 | +0.903 |
| Na | 7 | 6.700 | +0.300 | +0.904 |
| Li | 3 | 2.776 | +0.224 | +0.907 |
| Si | 4 | 3.567 | +0.433 | +3.332 |
| O | 6 | 6.304 | -0.304 | -1.621 |
| F | 7 | 7.185 | -0.185 | -0.873 |

The nominal charges are oxidation states that were assumed with the composition, and not calculated, so they need not be this structure's. Against them the mean Bader charges are K +0.90 for +1 (90%), Na +0.90 for +1 (90%), Li +0.91 for +1 (91%), Si +3.33 for +4 (83%), O -1.62 for -2 (81%) and F -0.87 for -1 (87%).

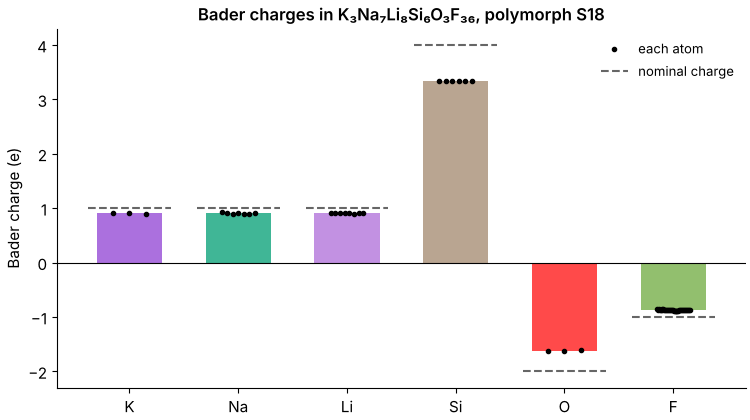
The Bader charge of each atom (dots) and each element's mean (bars), with the assumed nominal charges (dashed).

Neighbours are pairs with no third atom in the sphere that they span, and within 1.2 times either atom's nearest distance, with each distance scaled by the two covalent radii. A contact with under a fifth of the density of the densest one between the same elements is left out, as is one whose line dips twice. Along each pair's straight line the density of all electrons was interpolated, and its least value found. That lies close to the bond critical point of an unbent bond. It is low where closed shells touch, and higher where electrons are shared. Its place divides the distance into two radii.

| Pair | Distance (Å) | In the cell | Least density (e/Å³) | First radius (Å) | Second radius (Å) |
| --- | --- | --- | --- | --- | --- |
| Si2–O3 | 1.675 | 1 | 0.949 | 0.69 | 0.99 |
| Si1–O3 | 1.682 | 1 | 0.927 | 0.69 | 0.99 |
| Si4–O1 | 1.691 | 1 | 0.910 | 0.69 | 1.00 |
| Si3–O2 | 1.694 | 1 | 0.906 | 0.69 | 1.00 |
| Si5–O1 | 1.701 | 1 | 0.885 | 0.70 | 1.00 |
| Si6–O2 | 1.702 | 1 | 0.888 | 0.70 | 1.00 |
| Si5–F33 | 1.686 | 1 | 0.814 | 0.69 | 0.99 |
| Si2–F16 | 1.690 | 1 | 0.796 | 0.69 | 1.00 |
| Si1–F29 | 1.691 | 1 | 0.790 | 0.69 | 1.00 |
| Si2–F6 | 1.692 | 1 | 0.812 | 0.69 | 1.00 |
| Si6–F18 | 1.699 | 1 | 0.773 | 0.70 | 1.00 |
| Si3–F15 | 1.701 | 1 | 0.776 | 0.70 | 1.00 |
| Si4–F13 | 1.704 | 1 | 0.765 | 0.70 | 1.01 |
| Si5–F14 | 1.704 | 1 | 0.769 | 0.70 | 1.01 |
| Si6–F8 | 1.705 | 1 | 0.765 | 0.70 | 1.01 |
| Si1–F11 | 1.709 | 1 | 0.758 | 0.70 | 1.01 |
| Si6–F4 | 1.709 | 1 | 0.759 | 0.70 | 1.01 |
| Si3–F9 | 1.713 | 1 | 0.746 | 0.70 | 1.01 |
| Si1–F35 | 1.715 | 1 | 0.747 | 0.70 | 1.01 |
| Si3–F25 | 1.718 | 1 | 0.732 | 0.70 | 1.01 |
| Si4–F36 | 1.719 | 1 | 0.740 | 0.70 | 1.01 |
| Si4–F26 | 1.719 | 1 | 0.731 | 0.70 | 1.01 |
| Si6–F28 | 1.720 | 1 | 0.740 | 0.71 | 1.01 |
| Si5–F7 | 1.721 | 1 | 0.735 | 0.71 | 1.02 |
| Si3–F3 | 1.725 | 1 | 0.735 | 0.71 | 1.02 |
| Si2–F34 | 1.727 | 1 | 0.712 | 0.71 | 1.02 |
| Si4–F10 | 1.727 | 1 | 0.723 | 0.71 | 1.02 |
| Si5–F27 | 1.727 | 1 | 0.725 | 0.71 | 1.02 |
| Si1–F17 | 1.729 | 1 | 0.713 | 0.71 | 1.02 |
| Si6–F31 | 1.731 | 1 | 0.703 | 0.71 | 1.02 |
| Si2–F12 | 1.736 | 1 | 0.699 | 0.71 | 1.02 |
| Si3–F32 | 1.737 | 1 | 0.694 | 0.71 | 1.02 |
| Si4–F2 | 1.738 | 1 | 0.698 | 0.71 | 1.03 |
| Si1–F1 | 1.748 | 1 | 0.689 | 0.72 | 1.03 |
| Si5–F5 | 1.748 | 1 | 0.685 | 0.72 | 1.03 |
| Si2–F30 | 1.771 | 1 | 0.633 | 0.73 | 1.04 |
| Li6–F19 | 1.751 | 1 | 0.299 | 0.68 | 1.07 |
| Li6–F21 | 1.778 | 1 | 0.278 | 0.69 | 1.08 |
| Li5–F19 | 1.784 | 1 | 0.268 | 0.70 | 1.09 |
| Li3–F24 | 1.815 | 1 | 0.247 | 0.71 | 1.11 |
| Li1–F20 | 1.823 | 1 | 0.243 | 0.69 | 1.13 |
| Li4–F22 | 1.825 | 1 | 0.242 | 0.69 | 1.13 |
| Li7–F21 | 1.828 | 1 | 0.235 | 0.71 | 1.12 |
| Li2–F22 | 1.832 | 1 | 0.234 | 0.70 | 1.14 |
| Li1–F31 | 1.834 | 1 | 0.222 | 0.72 | 1.12 |
| Li4–F32 | 1.837 | 1 | 0.213 | 0.72 | 1.12 |
| Li7–F22 | 1.843 | 1 | 0.224 | 0.72 | 1.12 |
| Li5–F24 | 1.851 | 1 | 0.220 | 0.72 | 1.13 |
| Li8–F23 | 1.852 | 1 | 0.220 | 0.70 | 1.15 |
| Li2–F19 | 1.855 | 1 | 0.219 | 0.70 | 1.15 |
| Li7–F24 | 1.871 | 1 | 0.207 | 0.71 | 1.16 |
| Li4–F26 | 1.876 | 1 | 0.190 | 0.73 | 1.14 |
| Li5–F4 | 1.878 | 1 | 0.191 | 0.73 | 1.15 |
| Li6–F2 | 1.879 | 1 | 0.190 | 0.73 | 1.15 |
| Li8–F25 | 1.882 | 1 | 0.191 | 0.73 | 1.15 |
| Li6–F23 | 1.884 | 1 | 0.199 | 0.72 | 1.17 |
| Li3–F34 | 1.889 | 1 | 0.189 | 0.74 | 1.15 |
| Li4–F23 | 1.893 | 1 | 0.195 | 0.72 | 1.17 |
| Li8–F17 | 1.897 | 1 | 0.186 | 0.74 | 1.16 |
| Li2–F20 | 1.898 | 1 | 0.193 | 0.72 | 1.18 |
| Li3–F28 | 1.924 | 1 | 0.174 | 0.73 | 1.19 |
| Li1–F27 | 1.929 | 1 | 0.169 | 0.73 | 1.20 |
| Li5–F20 | 1.962 | 1 | 0.157 | 0.75 | 1.22 |
| Li8–F18 | 1.970 | 1 | 0.144 | 0.77 | 1.20 |
| Li7–F30 | 1.990 | 1 | 0.134 | 0.78 | 1.21 |
| Li2–F23 | 2.041 | 1 | 0.128 | 0.78 | 1.27 |
| Li8–F35 | 2.113 | 1 | 0.102 | 0.80 | 1.31 |
| Li3–O2 | 1.934 | 1 | 0.211 | 0.72 | 1.22 |
| Li1–O1 | 1.966 | 1 | 0.192 | 0.73 | 1.24 |
| Na2–F19 | 2.156 | 1 | 0.189 | 0.99 | 1.16 |
| Na3–F21 | 2.170 | 1 | 0.189 | 1.00 | 1.17 |
| Na4–F24 | 2.203 | 1 | 0.170 | 1.01 | 1.19 |
| Na3–F12 | 2.204 | 1 | 0.163 | 1.01 | 1.19 |
| Na2–F11 | 2.212 | 1 | 0.159 | 1.02 | 1.19 |
| Na5–F20 | 2.218 | 1 | 0.162 | 1.02 | 1.20 |
| Na5–F29 | 2.221 | 1 | 0.158 | 1.02 | 1.20 |
| Na6–F31 | 2.222 | 1 | 0.151 | 1.02 | 1.20 |
| Na4–F9 | 2.243 | 1 | 0.139 | 1.03 | 1.21 |
| Na3–F7 | 2.244 | 1 | 0.146 | 1.03 | 1.21 |
| Na2–F30 | 2.255 | 1 | 0.141 | 1.04 | 1.22 |
| Na4–F7 | 2.255 | 1 | 0.141 | 1.04 | 1.22 |
| Na4–F13 | 2.280 | 1 | 0.121 | 1.05 | 1.23 |
| Na7–F29 | 2.283 | 1 | 0.121 | 1.05 | 1.23 |
| Na3–F14 | 2.288 | 1 | 0.131 | 1.05 | 1.24 |
| Na6–F12 | 2.289 | 1 | 0.129 | 1.05 | 1.24 |
| Na6–F25 | 2.302 | 1 | 0.122 | 1.06 | 1.24 |
| Na1–F17 | 2.309 | 1 | 0.120 | 1.06 | 1.25 |
| Na5–F1 | 2.318 | 1 | 0.122 | 1.07 | 1.25 |
| Na6–F36 | 2.319 | 1 | 0.115 | 1.07 | 1.25 |
| Na5–F5 | 2.332 | 1 | 0.106 | 1.07 | 1.26 |
| Na5–F13 | 2.336 | 1 | 0.116 | 1.07 | 1.26 |
| Na7–F10 | 2.336 | 1 | 0.110 | 1.07 | 1.26 |
| Na7–F8 | 2.338 | 1 | 0.112 | 1.08 | 1.26 |
| Na7–F34 | 2.343 | 1 | 0.104 | 1.08 | 1.27 |
| Na1–F12 | 2.350 | 1 | 0.108 | 1.08 | 1.27 |
| Na7–F33 | 2.361 | 1 | 0.105 | 1.09 | 1.27 |
| Na3–F2 | 2.362 | 1 | 0.101 | 1.09 | 1.28 |
| Na3–F30 | 2.385 | 1 | 0.101 | 1.10 | 1.29 |
| Na6–F17 | 2.441 | 1 | 0.085 | 1.12 | 1.32 |
| Na1–F3 | 2.469 | 1 | 0.080 | 1.14 | 1.33 |
| Na5–F10 | 2.473 | 1 | 0.081 | 1.14 | 1.34 |
| Na1–F9 | 2.504 | 1 | 0.073 | 1.13 | 1.38 |
| Na4–F5 | 2.531 | 1 | 0.071 | 1.14 | 1.39 |
| Na2–F36 | 2.539 | 1 | 0.066 | 1.17 | 1.37 |
| Na6–F7 | 2.541 | 1 | 0.063 | 1.17 | 1.37 |
| Na7–F32 | 2.544 | 1 | 0.066 | 1.14 | 1.40 |
| Na1–F36 | 2.550 | 1 | 0.062 | 1.17 | 1.38 |
| Na1–F11 | 2.552 | 1 | 0.064 | 1.15 | 1.40 |
| Na4–F27 | 2.560 | 1 | 0.064 | 1.15 | 1.41 |
| Na1–F16 | 2.613 | 1 | 0.055 | 1.18 | 1.44 |
| Na2–F26 | 2.683 | 1 | 0.046 | 1.21 | 1.48 |
| Na2–F28 | 2.715 | 1 | 0.040 | 1.22 | 1.49 |
| Na6–O3 | 2.393 | 1 | 0.124 | 1.08 | 1.32 |
| Na7–O2 | 2.433 | 1 | 0.114 | 1.07 | 1.36 |
| Na2–O3 | 2.572 | 1 | 0.081 | 1.13 | 1.44 |
| K2–F16 | 2.511 | 1 | 0.151 | 1.31 | 1.21 |
| K2–F22 | 2.525 | 1 | 0.160 | 1.31 | 1.21 |
| K3–F21 | 2.566 | 1 | 0.147 | 1.33 | 1.23 |
| K1–F11 | 2.579 | 1 | 0.133 | 1.34 | 1.24 |
| K3–F18 | 2.584 | 1 | 0.133 | 1.34 | 1.24 |
| K3–F15 | 2.596 | 1 | 0.131 | 1.35 | 1.25 |
| K1–F8 | 2.599 | 1 | 0.126 | 1.35 | 1.25 |
| K1–F16 | 2.616 | 1 | 0.124 | 1.36 | 1.26 |
| K2–F1 | 2.634 | 1 | 0.113 | 1.37 | 1.26 |
| K3–F3 | 2.698 | 1 | 0.101 | 1.40 | 1.30 |
| K3–F23 | 2.741 | 1 | 0.097 | 1.43 | 1.32 |
| K1–F34 | 2.745 | 1 | 0.092 | 1.43 | 1.32 |
| K3–F14 | 2.759 | 1 | 0.084 | 1.43 | 1.32 |
| K1–F15 | 2.761 | 1 | 0.082 | 1.44 | 1.33 |
| K2–F35 | 2.785 | 1 | 0.077 | 1.45 | 1.34 |
| K2–F27 | 2.788 | 1 | 0.081 | 1.45 | 1.34 |
| K1–F6 | 2.792 | 1 | 0.083 | 1.45 | 1.34 |
| K2–F3 | 2.819 | 1 | 0.075 | 1.47 | 1.35 |
| K3–F8 | 2.826 | 1 | 0.077 | 1.47 | 1.36 |
| K1–F5 | 2.845 | 1 | 0.073 | 1.48 | 1.37 |
| K1–F33 | 2.853 | 1 | 0.071 | 1.48 | 1.37 |
| K3–F10 | 2.854 | 1 | 0.069 | 1.48 | 1.37 |
| K2–F33 | 2.922 | 1 | 0.059 | 1.52 | 1.40 |
| K1–F29 | 2.990 | 1 | 0.053 | 1.52 | 1.47 |
| K1–F1 | 3.049 | 1 | 0.048 | 1.55 | 1.49 |
| K2–F5 | 3.085 | 1 | 0.043 | 1.57 | 1.51 |
| Li2–Li6 | 2.505 | 1 | 0.088 | 0.93 | 1.58 |
| Na4–Li5 | 2.857 | 1 | 0.046 | 1.34 | 1.51 |
| K3–Li6 | 2.913 | 1 | 0.042 | 1.75 | 1.17 |
| K3–Li8 | 3.205 | 1 | 0.035 | 1.76 | 1.44 |
| K1–K3 | 3.429 | 1 | 0.024 | 1.71 | 1.71 |
| Na4–Na5 | 3.148 | 1 | 0.023 | 1.51 | 1.64 |
| K3–Na3 | 3.348 | 1 | 0.027 | 1.84 | 1.51 |
| K1–Na5 | 3.602 | 1 | 0.016 | 1.95 | 1.66 |

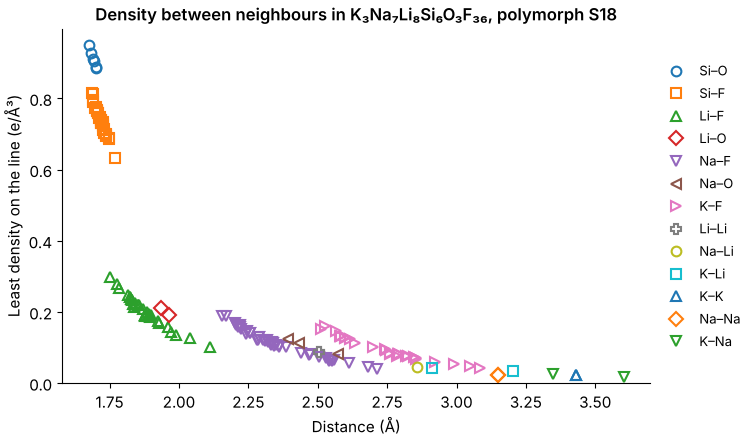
The least electron density on the straight line between each pair of neighbours, against their distance.

This is the density in e/Å³ along the densest contact of each pair of elements, against the share of the way from the first atom to the second.

| Share | Si–O, 1.67 Å | Si–F, 1.69 Å | Li–F, 1.75 Å | Li–O, 1.93 Å | Na–F, 2.17 Å | Na–O, 2.39 Å | K–F, 2.53 Å | Li–Li, 2.50 Å | Na–Li, 2.86 Å | K–Li, 2.91 Å | K–K, 3.43 Å | Na–Na, 3.15 Å | K–Na, 3.35 Å |
| --- | --- | --- | --- | --- | --- | --- | --- | --- | --- | --- | --- | --- | --- |
| 0.15 | 32.6 | 31.9 | 5.53 | 4.18 | 13.3 | 10.5 | 5.46 | 1.79 | 6.16 | 4.43 | 3.71 | 4.38 | 3.82 |
| 0.20 | 12.9 | 12.6 | 2.32 | 1.63 | 5.91 | 4.16 | 3.77 | 0.564 | 2 | 3.02 | 2.04 | 1.27 | 2.17 |
| 0.25 | 4.95 | 4.74 | 1.03 | 0.682 | 2.52 | 1.62 | 2.51 | 0.207 | 0.66 | 1.67 | 0.911 | 0.381 | 0.996 |
| 0.30 | 2.08 | 1.94 | 0.517 | 0.333 | 1.08 | 0.646 | 1.45 | 0.109 | 0.233 | 0.824 | 0.377 | 0.125 | 0.421 |
| 0.35 | 1.17 | 1.04 | 0.33 | 0.221 | 0.49 | 0.281 | 0.775 | 0.0884 | 0.0971 | 0.388 | 0.153 | 0.0495 | 0.175 |
| 0.40 | 0.954 | 0.82 | 0.302 | 0.22 | 0.259 | 0.151 | 0.41 | 0.0892 | 0.0557 | 0.184 | 0.0647 | 0.0289 | 0.0786 |
| 0.45 | 0.999 | 0.858 | 0.37 | 0.282 | 0.191 | 0.124 | 0.232 | 0.0942 | 0.0464 | 0.0942 | 0.0319 | 0.0239 | 0.0421 |
| 0.50 | 1.17 | 1.03 | 0.524 | 0.401 | 0.213 | 0.153 | 0.165 | 0.0982 | 0.0464 | 0.0574 | 0.0238 | 0.0234 | 0.0298 |
| 0.55 | 1.45 | 1.32 | 0.793 | 0.595 | 0.31 | 0.232 | 0.174 | 0.0995 | 0.0486 | 0.0443 | 0.0318 | 0.0251 | 0.0268 |
| 0.60 | 1.86 | 1.8 | 1.24 | 0.91 | 0.504 | 0.377 | 0.257 | 0.0988 | 0.0509 | 0.0417 | 0.0642 | 0.0311 | 0.0293 |
| 0.65 | 2.45 | 2.55 | 1.97 | 1.42 | 0.873 | 0.64 | 0.449 | 0.101 | 0.0539 | 0.0446 | 0.152 | 0.0517 | 0.0411 |
| 0.70 | 3.28 | 3.7 | 3.14 | 2.2 | 1.56 | 1.12 | 0.858 | 0.121 | 0.064 | 0.0558 | 0.374 | 0.126 | 0.0883 |
| 0.75 | 4.38 | 5.44 | 4.99 | 3.4 | 2.81 | 1.98 | 1.71 | 0.219 | 0.11 | 0.0989 | 0.908 | 0.38 | 0.265 |
| 0.80 | 5.71 | 7.86 | 7.69 | 5.07 | 5.03 | 3.43 | 3.44 | 0.575 | 0.307 | 0.28 | 2.04 | 1.26 | 0.927 |
| 0.85 | 7.74 | 11 | 11.2 | 7.17 | 8.56 | 5.61 | 6.7 | 1.8 | 1.09 | 1.01 | 3.7 | 4.38 | 3.45 |

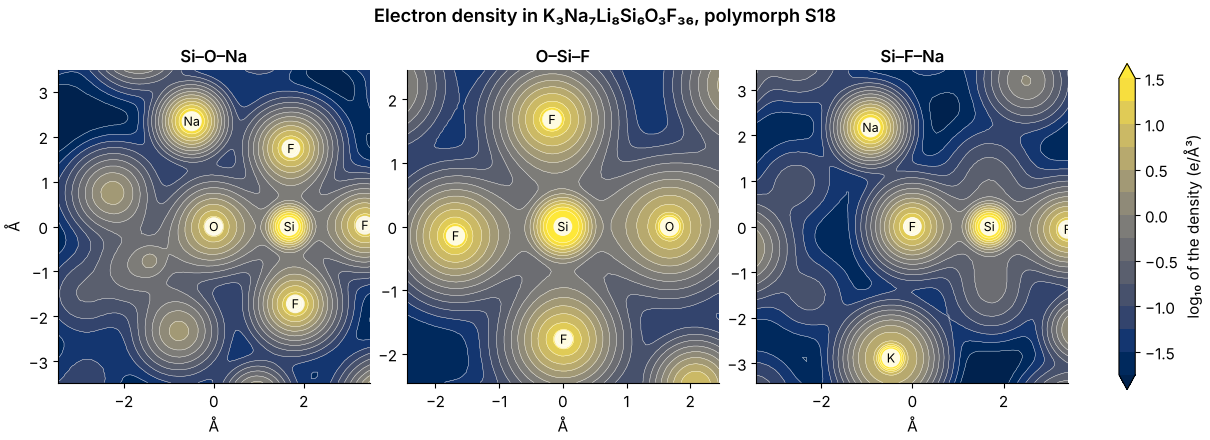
The density of all electrons in planes through Si–O–Na, O–Si–F and Si–F–Na, with contours a quarter of a decade apart. Atoms within 0.35 Å of a plane are labelled.

The electron localisation function, ELF, is near 1 where electrons pair, 0.5 in a uniform gas, and near 0 between closed shells. It was found from the smooth valence orbitals on a grid of 48×64×70 points, so it is only qualitative near a nucleus, and means nothing inside the cores. These are its values along the same lines.

| Share | Si–O | Si–F | Li–F | Li–O | Na–F | Na–O | K–F | Li–Li | Na–Li | K–Li | K–K | Na–Na | K–Na |
| --- | --- | --- | --- | --- | --- | --- | --- | --- | --- | --- | --- | --- | --- |
| 0.25 | 0.33 | 0.20 | 0.68 | 0.50 | 0.29 | 0.33 | 0.87 | 0.03 | 0.33 | 0.87 | 0.85 | 0.29 | 0.85 |
| 0.30 | 0.54 | 0.39 | 0.23 | 0.06 | 0.31 | 0.28 | 0.86 | 0.01 | 0.14 | 0.83 | 0.75 | 0.08 | 0.73 |
| 0.35 | 0.70 | 0.57 | 0.02 | 0.00 | 0.17 | 0.11 | 0.77 | 0.02 | 0.02 | 0.67 | 0.49 | 0.01 | 0.40 |
| 0.40 | 0.79 | 0.69 | 0.04 | 0.06 | 0.06 | 0.01 | 0.50 | 0.03 | 0.01 | 0.35 | 0.13 | 0.01 | 0.09 |
| 0.45 | 0.83 | 0.76 | 0.20 | 0.30 | 0.02 | 0.01 | 0.14 | 0.05 | 0.02 | 0.08 | 0.01 | 0.01 | 0.02 |
| 0.50 | 0.85 | 0.80 | 0.47 | 0.62 | 0.08 | 0.16 | 0.04 | 0.05 | 0.03 | 0.02 | 0.01 | 0.01 | 0.01 |
| 0.55 | 0.86 | 0.82 | 0.70 | 0.80 | 0.35 | 0.47 | 0.06 | 0.05 | 0.04 | 0.01 | 0.01 | 0.01 | 0.01 |
| 0.60 | 0.86 | 0.83 | 0.81 | 0.85 | 0.62 | 0.72 | 0.25 | 0.04 | 0.04 | 0.01 | 0.13 | 0.01 | 0.01 |
| 0.65 | 0.85 | 0.83 | 0.84 | 0.87 | 0.77 | 0.82 | 0.58 | 0.02 | 0.02 | 0.01 | 0.47 | 0.01 | 0.01 |
| 0.70 | 0.82 | 0.82 | 0.84 | 0.87 | 0.82 | 0.86 | 0.76 | 0.02 | 0.01 | 0.02 | 0.74 | 0.07 | 0.03 |
| 0.75 | 0.76 | 0.77 | 0.81 | 0.85 | 0.83 | 0.87 | 0.83 | 0.04 | 0.01 | 0.00 | 0.85 | 0.27 | 0.19 |

| Pair | Mean ELF where the density is least |
| --- | --- |
| Si–O | 0.80 |
| Si–F | 0.69 |
| Li–F | 0.02 |
| Li–O | 0.00 |
| Na–F | 0.01 |
| Na–O | 0.02 |
| K–F | 0.02 |
| Li–Li | 0.02 |
| Na–Li | 0.02 |
| K–Li | 0.01 |
| K–K | 0.01 |
| Na–Na | 0.01 |
| K–Na | 0.01 |

Only the outer shell of Si counts in this ELF, which raises it beside that element even where a bond is ionic. A high value there doesn't show covalent bonding.

Its maxima above 0.6 that lie over 0.45 Å from every nucleus mark bonding pairs, lone pairs, or the closed outer shell of an anion or a cation. One this close to a heavy atom can lie inside its core. In a void with almost no density the function is unreliable. Those over 0.5 Å beyond the nearest atom's covalent radius aren't listed. This is the highest beside each site.

| Nearest site | ELF | Fractional position | Distance (Å) | Next nearest | Its distance (Å) |
| --- | --- | --- | --- | --- | --- |
| K2 | 0.90 | 0.562 0.812 0.943 | 2.20 | F24 | 2.35 |
| K1 | 0.88 | 0.458 0.297 0.529 | 0.69 | F8 | 2.22 |
| K3 | 0.88 | 0.438 0.062 0.729 | 0.69 | F3 | 2.21 |
| O2 | 0.88 | 0.875 0.062 0.443 | 0.63 | Li3 | 1.32 |
| O1 | 0.88 | 0.062 0.609 0.043 | 0.66 | Li1 | 1.32 |
| O3 | 0.87 | 0.000 0.516 0.400 | 0.60 | Na6 | 1.87 |
| F4 | 0.86 | 0.354 0.953 0.357 | 0.55 | Si6 | 1.98 |
| F27 | 0.86 | 0.812 0.750 0.971 | 0.55 | Si5 | 2.04 |
| F34 | 0.86 | 0.875 0.328 0.514 | 0.57 | Na7 | 1.94 |
| F28 | 0.86 | 0.083 0.078 0.271 | 0.55 | Si6 | 2.00 |
| F35 | 0.86 | 0.979 0.688 0.686 | 0.58 | Si1 | 2.02 |
| F11 | 0.86 | 0.375 0.469 0.486 | 0.56 | Si1 | 2.02 |
| F10 | 0.86 | 0.250 0.312 0.843 | 0.53 | Si4 | 2.02 |
| F18 | 0.86 | 0.229 0.891 0.500 | 0.54 | Li8 | 1.95 |
| F25 | 0.86 | 0.854 0.781 0.543 | 0.56 | Si3 | 2.04 |
| F8 | 0.86 | 0.250 0.219 0.529 | 0.57 | Si6 | 2.06 |
| F6 | 0.86 | 0.500 0.344 0.329 | 0.56 | Si2 | 1.98 |
| F33 | 0.86 | 0.875 0.547 0.771 | 0.53 | Si5 | 2.00 |
| F29 | 0.86 | 0.083 0.406 0.614 | 0.59 | Na7 | 1.81 |
| F14 | 0.86 | 0.792 0.328 0.857 | 0.56 | Si5 | 1.95 |
| F7 | 0.86 | 0.688 0.609 0.114 | 0.55 | Na4 | 1.76 |
| F3 | 0.86 | 0.542 0.922 0.614 | 0.54 | Si3 | 2.03 |
| F17 | 0.86 | 0.292 0.703 0.514 | 0.54 | Na1 | 1.82 |
| F26 | 0.86 | 0.958 0.312 0.014 | 0.56 | Li4 | 2.02 |
| F30 | 0.86 | 0.896 0.297 0.229 | 0.55 | Na2 | 1.78 |
| F12 | 0.86 | 0.667 0.469 0.243 | 0.57 | Na3 | 1.68 |
| F2 | 0.86 | 0.396 0.375 0.114 | 0.56 | Si4 | 1.99 |
| F16 | 0.86 | 0.729 0.578 0.571 | 0.52 | Si2 | 2.00 |
| F5 | 0.86 | 0.583 0.594 0.857 | 0.55 | Si5 | 1.99 |
| F15 | 0.85 | 0.562 0.078 0.557 | 0.53 | Si3 | 1.92 |
| F31 | 0.85 | 0.979 0.812 0.300 | 0.54 | Na6 | 1.89 |
| F13 | 0.85 | 0.417 0.562 0.086 | 0.52 | Si4 | 1.93 |
| F36 | 0.85 | 0.250 0.547 0.243 | 0.54 | Si4 | 1.96 |
| F9 | 0.85 | 0.667 0.844 0.329 | 0.55 | Na4 | 1.84 |
| F1 | 0.85 | 0.396 0.703 0.700 | 0.58 | Si1 | 2.01 |
| F32 | 0.85 | 0.896 0.125 0.714 | 0.53 | Li4 | 1.96 |
| F22 | 0.84 | 0.854 0.016 0.000 | 0.57 | Li7 | 1.27 |
| F24 | 0.84 | 0.646 0.938 0.157 | 0.56 | Na4 | 1.74 |
| F19 | 0.84 | 0.229 0.156 0.157 | 0.55 | Na2 | 1.61 |
| F21 | 0.84 | 0.604 0.078 0.914 | 0.55 | Li7 | 1.96 |
| F23 | 0.84 | 0.208 0.969 0.786 | 0.56 | Li8 | 1.39 |
| F20 | 0.84 | 0.250 0.859 0.014 | 0.55 | Li2 | 1.39 |
| Li7 | 0.83 | 0.562 0.953 0.971 | 1.62 | F21 | 1.75 |
| Li5 | 0.72 | 0.333 0.156 0.343 | 1.72 | F4 | 1.76 |
| Na1 | 0.70 | 0.312 0.719 0.343 | 1.66 | F36 | 1.99 |

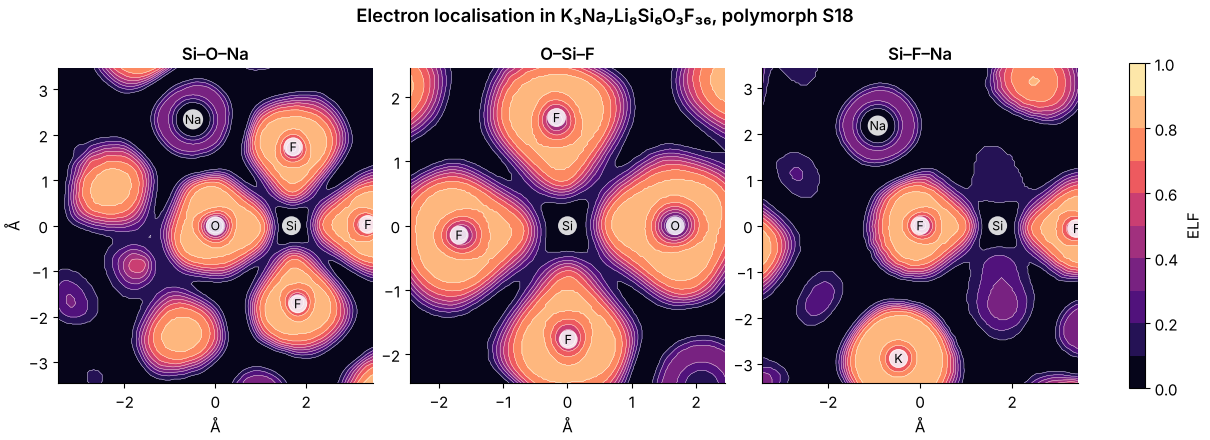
The electron localisation function of the valence electrons in planes through Si–O–Na, O–Si–F and Si–F–Na. Atoms within 0.35 Å of a plane are labelled, and values inside their cores mean nothing. Any specks or ragged edges where the density is low are numerical noise.

VASP averages an electron's electrostatic energy in the smooth density over a small sphere round each nucleus. Between atoms of one element, a lower energy tends to bind the core electrons more tightly. It isn't a core level, which also feels exchange and correlation, and the true shape of the atom's own shells inside its sphere. So calculated core levels can split by more or less. These are VASP's values in eV, with the atoms in order of atomic number.

```
 average (electrostatic) potential at core
       1 -41.6152       2 -41.4207       3 -41.4445       4 -41.4947       5 -41.1221
       6 -40.9602       7 -41.1343       8 -41.7555       9-121.3141      10-121.0305
      11-120.9375      12-119.9513      13-120.6074      14-120.0930      15-120.0720
      16-120.3315      17-119.7030      18-120.5725      19-120.2471      20-120.3140
      21-120.5437      22-120.2284      23-120.5355      24-120.4948      25-120.5734
      26-120.2085      27-120.2571      28-120.5640      29-120.2586      30-118.7799
      31-119.2025      32-118.6652      33-118.7973      34-119.3215      35-119.0958
      36-120.5541      37-120.7975      38-120.5339      39-120.1205      40-120.3744
      41-120.5828      42-120.5586      43-120.4482      44-120.3671      45-120.6024
      46-120.2357      47-120.5686      48 -50.9182      49 -50.2210      50 -50.4001
      51 -50.5213      52 -50.5073      53 -50.3089      54 -50.4177      55 -90.6962
      56 -90.7567      57 -90.7911      58 -91.0891      59 -90.9641      60 -90.6978
      61 -83.0808      62 -82.7936      63 -82.9721
```

| Site | Energy at the core (eV) | Below the element's mean (eV) | Madelung potential of the Bader charges (V) | Of the nominal charges (V) |
| --- | --- | --- | --- | --- |
| K1 | -83.081 | +0.13 | -8.72 | -9.70 |
| K2 | -82.794 | -0.16 | -9.46 | -10.65 |
| K3 | -82.972 | +0.02 | -8.79 | -9.86 |
| Na1 | -50.918 | +0.45 | -10.09 | -11.13 |
| Na2 | -50.221 | -0.25 | -10.52 | -11.90 |
| Na3 | -50.400 | -0.07 | -9.96 | -11.16 |
| Na4 | -50.521 | +0.05 | -10.40 | -11.70 |
| Na5 | -50.507 | +0.04 | -9.69 | -10.92 |
| Na6 | -50.309 | -0.16 | -10.08 | -11.40 |
| Na7 | -50.418 | -0.05 | -10.08 | -11.29 |
| Li1 | -41.615 | +0.25 | -11.62 | -13.15 |
| Li2 | -41.421 | +0.05 | -12.46 | -14.12 |
| Li3 | -41.444 | +0.08 | -11.83 | -13.39 |
| Li4 | -41.495 | +0.13 | -12.50 | -14.01 |
| Li5 | -41.122 | -0.25 | -12.97 | -14.68 |
| Li6 | -40.960 | -0.41 | -12.69 | -14.40 |
| Li7 | -41.134 | -0.23 | -13.18 | -14.93 |
| Li8 | -41.755 | +0.39 | -12.02 | -13.34 |
| Si1 | -90.696 | -0.14 | -36.03 | -42.98 |
| Si2 | -90.757 | -0.08 | -35.95 | -42.87 |
| Si3 | -90.791 | -0.04 | -35.90 | -42.68 |
| Si4 | -91.089 | +0.26 | -35.57 | -42.25 |
| Si5 | -90.964 | +0.13 | -35.34 | -42.04 |
| Si6 | -90.698 | -0.13 | -35.98 | -42.75 |
| O1 | -121.314 | +0.22 | +26.33 | +32.06 |
| O2 | -121.031 | -0.06 | +26.09 | +31.72 |
| O3 | -120.938 | -0.16 | +25.47 | +31.20 |
| F1 | -119.951 | -0.19 | +11.78 | +13.91 |
| F2 | -120.607 | +0.46 | +12.87 | +15.17 |
| F3 | -120.093 | -0.05 | +11.79 | +14.01 |
| F4 | -120.072 | -0.07 | +12.25 | +14.42 |
| F5 | -120.332 | +0.19 | +12.40 | +14.67 |
| F6 | -119.703 | -0.44 | +11.51 | +13.67 |
| F7 | -120.573 | +0.43 | +12.89 | +15.14 |
| F8 | -120.247 | +0.10 | +12.30 | +14.51 |
| F9 | -120.314 | +0.17 | +12.29 | +14.45 |
| F10 | -120.544 | +0.40 | +12.83 | +15.09 |
| F11 | -120.228 | +0.09 | +12.26 | +14.33 |
| F12 | -120.535 | +0.39 | +12.63 | +14.75 |
| F13 | -120.495 | +0.35 | +12.59 | +14.81 |
| F14 | -120.573 | +0.43 | +13.08 | +15.50 |
| F15 | -120.209 | +0.07 | +12.12 | +14.31 |
| F16 | -120.257 | +0.11 | +12.42 | +14.63 |
| F17 | -120.564 | +0.42 | +12.64 | +14.66 |
| F18 | -120.259 | +0.12 | +12.64 | +14.89 |
| F19 | -118.780 | -1.36 | +9.54 | +10.37 |
| F20 | -119.203 | -0.94 | +9.89 | +10.69 |
| F21 | -118.665 | -1.48 | +8.92 | +9.80 |
| F22 | -118.797 | -1.35 | +9.12 | +9.83 |
| F23 | -119.322 | -0.82 | +10.15 | +11.05 |
| F24 | -119.096 | -1.05 | +9.73 | +10.53 |
| F25 | -120.554 | +0.41 | +13.41 | +15.67 |
| F26 | -120.797 | +0.65 | +13.34 | +15.60 |
| F27 | -120.534 | +0.39 | +12.74 | +14.78 |
| F28 | -120.121 | -0.02 | +12.35 | +14.31 |
| F29 | -120.374 | +0.23 | +12.78 | +15.05 |
| F30 | -120.583 | +0.44 | +12.79 | +14.69 |
| F31 | -120.559 | +0.42 | +13.40 | +15.61 |
| F32 | -120.448 | +0.30 | +12.92 | +15.06 |
| F33 | -120.367 | +0.22 | +12.74 | +15.07 |
| F34 | -120.602 | +0.46 | +13.22 | +15.34 |
| F35 | -120.236 | +0.09 | +12.47 | +14.50 |
| F36 | -120.569 | +0.43 | +12.71 | +14.87 |

The Madelung potentials are Ewald sums over point charges at the other nuclei. A higher one binds electrons more tightly, but it leaves out the atom's own charge and the shapes of its neighbours, so it need not follow small shifts. Their energy, E = ½ Σ qV, is -11.11 eV per atom with the Bader charges and -15.40 with the nominal ones.

## Thermal expansion and heat capacity of polymorph S18

The phonons here are calculated in the learned interatomic potential that was used for the structure search.

A harmonic crystal doesn't expand. A real one does because its frequencies change with strain, so that straining it can lower the phonons' free energy at the cost of some elastic energy. Two routes are taken. The first expands to first order about the static structure, which gives every direction. The second finds the least of the free energy over several volumes, which also gives the bulk modulus against temperature, but it keeps the static shape of the cell at each volume. Neither includes the change of frequency that the phonons' own amplitudes bring.

### Polymorph S18

The structure (P1, 63 atoms) was taken from DFT and relaxed again in the learned potential, since phonons need a structure at rest in the forces that are used. Its volume went from 11.526 to 11.689 Å³ per atom, a change of 1.4%, and the furthest that an atom moved within the cell was 0.110 Å. The conventional cell is then a = 7.478, b = 10.430 and c = 10.891 Å, with α = 118.0°, β = 97.9° and γ = 92.9°.

The force constants come from moving each of the 63 atoms of the primitive cell by ±0.02 Å along three axes, in a supercell of 3402 atoms whose shortest repeat is 36.6 Å. On a mesh of 8×6×6 wave vectors, which avoids Γ, the frequencies reach 31.02 THz and average 10.64 THz. The lowest is 0.26 THz, so none is imaginary.

The mesh's modes are spread as follows, per atom of the crystal. Each mode is divided among the elements by their shares of its kinetic energy.

| Frequency (THz) | All | Li | O | F | Na | Si | K |
| --- | --- | --- | --- | --- | --- | --- | --- |
| 0.00 to 1.03 | 0.0208 | 0.0006 | 0.0009 | 0.0119 | 0.0040 | 0.0021 | 0.0014 |
| 1.03 to 2.07 | 0.1312 | 0.0032 | 0.0049 | 0.0772 | 0.0231 | 0.0105 | 0.0124 |
| 2.07 to 3.10 | 0.2180 | 0.0056 | 0.0053 | 0.1197 | 0.0361 | 0.0129 | 0.0384 |
| 3.10 to 4.14 | 0.2068 | 0.0083 | 0.0060 | 0.1079 | 0.0419 | 0.0098 | 0.0330 |
| 4.14 to 5.17 | 0.1992 | 0.0092 | 0.0032 | 0.0868 | 0.0646 | 0.0052 | 0.0301 |
| 5.17 to 6.21 | 0.1779 | 0.0112 | 0.0016 | 0.0858 | 0.0609 | 0.0040 | 0.0143 |
| 6.21 to 7.24 | 0.1735 | 0.0119 | 0.0010 | 0.1075 | 0.0404 | 0.0054 | 0.0072 |
| 7.24 to 8.27 | 0.1393 | 0.0165 | 0.0022 | 0.0915 | 0.0218 | 0.0039 | 0.0034 |
| 8.27 to 9.31 | 0.2012 | 0.0231 | 0.0072 | 0.1458 | 0.0209 | 0.0030 | 0.0011 |
| 9.31 to 10.34 | 0.1032 | 0.0233 | 0.0025 | 0.0648 | 0.0105 | 0.0017 | 0.0004 |
| 10.34 to 11.38 | 0.1442 | 0.0269 | 0.0013 | 0.1070 | 0.0035 | 0.0052 | 0.0002 |
| 11.38 to 12.41 | 0.0942 | 0.0219 | 0.0004 | 0.0692 | 0.0012 | 0.0014 | 0.0001 |
| 12.41 to 13.45 | 0.1333 | 0.0284 | 0.0049 | 0.0931 | 0.0009 | 0.0058 | 0.0001 |
| 13.45 to 14.48 | 0.2166 | 0.0350 | 0.0081 | 0.1593 | 0.0009 | 0.0132 | 0.0001 |
| 14.48 to 15.51 | 0.1895 | 0.0410 | 0.0069 | 0.1304 | 0.0008 | 0.0103 | 0.0001 |
| 15.51 to 16.55 | 0.1241 | 0.0315 | 0.0202 | 0.0590 | 0.0005 | 0.0128 | 0.0001 |
| 16.55 to 17.58 | 0.0777 | 0.0263 | 0.0134 | 0.0317 | 0.0003 | 0.0059 | 0.0001 |
| 17.58 to 18.62 | 0.0683 | 0.0321 | 0.0055 | 0.0265 | 0.0002 | 0.0039 | 0.0000 |
| 18.62 to 19.65 | 0.0642 | 0.0050 | 0.0056 | 0.0436 | 0.0001 | 0.0098 | 0.0000 |
| 19.65 to 20.68 | 0.0313 | 0.0019 | 0.0004 | 0.0157 | 0.0001 | 0.0132 | 0.0000 |
| 20.68 to 21.72 | 0.0886 | 0.0130 | 0.0005 | 0.0298 | 0.0002 | 0.0451 | 0.0000 |
| 21.72 to 22.75 | 0.0583 | 0.0022 | 0.0004 | 0.0198 | 0.0002 | 0.0357 | 0.0000 |
| 22.75 to 23.79 | 0.0576 | 0.0017 | 0.0012 | 0.0183 | 0.0002 | 0.0362 | 0.0000 |
| 23.79 to 24.82 | 0.0333 | 0.0009 | 0.0012 | 0.0098 | 0.0001 | 0.0212 | 0.0000 |
| 27.92 to 28.96 | 0.0028 | 0.0000 | 0.0022 | 0.0001 | 0.0000 | 0.0004 | 0.0000 |
| 28.96 to 29.99 | 0.0290 | 0.0001 | 0.0232 | 0.0013 | 0.0000 | 0.0043 | 0.0000 |
| 29.99 to 31.03 | 0.0159 | 0.0001 | 0.0124 | 0.0006 | 0.0000 | 0.0028 | 0.0000 |

#### Heat capacity and entropy

With x = hν/kT, a mode adds k·x²eˣ/(eˣ − 1)² to the heat capacity, k[x/(eˣ − 1) − ln(1 − e⁻ˣ)] to the entropy, and hν/2 + kT ln(1 − e⁻ˣ) to the free energy. These are averaged over the mesh, and given per atom. The mean square frequency is 156.06 THz², which corresponds to a Debye temperature of (h/k)·√(5⟨ν²⟩/3) = 774 K.

| T (K) | Free energy (meV) | Energy (meV) | Entropy (k) | Cv (k) | Cv (J/(g K)) |
| --- | --- | --- | --- | --- | --- |
| 0 | 66.00 | 66.00 | 0.0000 | 0.0000 | 0.0000 |
| 30 | 65.95 | 66.16 | 0.0809 | 0.1887 | 0.0801 |
| 40 | 65.85 | 66.37 | 0.1519 | 0.3113 | 0.1321 |
| 50 | 65.68 | 66.69 | 0.2347 | 0.4355 | 0.1848 |
| 75 | 64.93 | 67.95 | 0.4682 | 0.7320 | 0.3107 |
| 100 | 63.65 | 69.83 | 0.7165 | 1.0035 | 0.4259 |
| 125 | 61.84 | 72.26 | 0.9675 | 1.2508 | 0.5308 |
| 150 | 59.49 | 75.20 | 1.2155 | 1.4723 | 0.6249 |
| 200 | 53.21 | 82.36 | 1.6913 | 1.8358 | 0.7792 |
| 250 | 44.96 | 90.88 | 2.1314 | 2.1041 | 0.8930 |
| 300 | 34.90 | 100.39 | 2.5332 | 2.2994 | 0.9759 |
| 350 | 23.19 | 110.62 | 2.8990 | 2.4422 | 1.0365 |
| 400 | 9.97 | 121.38 | 3.2323 | 2.5481 | 1.0814 |
| 450 | −4.63 | 132.54 | 3.5373 | 2.6280 | 1.1153 |
| 500 | −20.48 | 144.00 | 3.8175 | 2.6893 | 1.1414 |
| 600 | −55.58 | 167.57 | 4.3160 | 2.7750 | 1.1778 |
| 700 | −94.67 | 191.74 | 4.7482 | 2.8303 | 1.2012 |
| 800 | −137.26 | 216.30 | 5.1287 | 2.8678 | 1.2171 |
| 900 | −182.95 | 241.14 | 5.4681 | 2.8942 | 1.2284 |
| 1000 | −231.41 | 266.16 | 5.7741 | 2.9136 | 1.2366 |

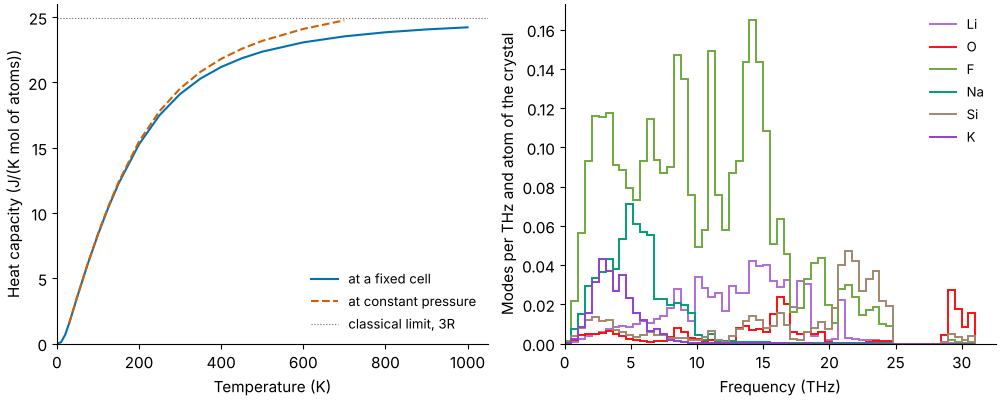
The lattice's heat capacity in S18 (left), and the density of the phonons from which it comes, divided among the elements by their shares of each mode's kinetic energy (right). The curve at constant pressure ends before the strain from warming passes 1.7% in the mean or 3% in one direction.

#### Stiffness

The cell was strained by ±0.6% in each of the six Voigt directions, with shears as engineering strains, and its atoms were relaxed each time. x, y and z are the Cartesian axes in which the conventional cell's unit vectors are a = (1.000, 0.000, 0.000), b = (−0.051, 0.999, 0.000), c = (−0.137, −0.477, 0.868). Stresses are in GPa, and positive in tension.

| Strain | xx | yy | zz | yz | xz | xy | Energy (meV/atom) | Largest shift (Å) |
| --- | --- | --- | --- | --- | --- | --- | --- | --- |
| +xx | 0.339 | 0.144 | 0.135 | 0.001 | 0.018 | 0.017 | 0.078 | 0.029 |
| −xx | −0.355 | −0.155 | −0.142 | −0.003 | −0.017 | −0.015 | 0.080 | 0.030 |
| +yy | 0.148 | 0.424 | 0.141 | 0.008 | −0.017 | 0.001 | 0.093 | 0.030 |
| −yy | −0.154 | −0.452 | −0.144 | −0.008 | 0.018 | −0.002 | 0.102 | 0.026 |
| +zz | 0.133 | 0.136 | 0.353 | 0.004 | −0.014 | 0.029 | 0.078 | 0.047 |
| −zz | −0.142 | −0.148 | −0.384 | −0.003 | 0.006 | −0.025 | 0.083 | 0.039 |
| +yz | 0.001 | 0.006 | 0.002 | 0.109 | 0.006 | 0.000 | 0.027 | 0.019 |
| −yz | −0.001 | −0.009 | −0.003 | −0.110 | −0.005 | 0.001 | 0.028 | 0.018 |
| +xz | 0.017 | −0.020 | −0.013 | 0.006 | 0.091 | −0.010 | 0.024 | 0.026 |
| −xz | −0.019 | 0.015 | 0.006 | −0.006 | −0.094 | 0.012 | 0.020 | 0.021 |
| +xy | 0.016 | 0.000 | 0.026 | −0.001 | −0.010 | 0.092 | 0.024 | 0.015 |
| −xy | −0.017 | −0.002 | −0.028 | 0.000 | 0.012 | −0.092 | 0.024 | 0.015 |

Each column of the stiffness is the difference between two such stresses over 0.012. So C₁₁ = (0.339 − (−0.355))/0.012 = 57.8 GPa. Making the matrix symmetric and giving it the relaxed structure's symmetry changes no entry by more than 0.1 GPa.

| C (GPa) | xx | yy | zz | yz | xz | xy |
| --- | --- | --- | --- | --- | --- | --- |
| xx | 57.8 | 25.0 | 23.0 | 0.3 | 2.9 | 2.7 |
| yy | 25.0 | 73.0 | 23.7 | 1.3 | −2.9 | 0.2 |
| zz | 23.0 | 23.7 | 61.4 | 0.5 | −1.6 | 4.5 |
| yz | 0.3 | 1.3 | 0.5 | 18.2 | 1.0 | −0.1 |
| xz | 2.9 | −2.9 | −1.6 | 1.0 | 15.4 | −1.8 |
| xy | 2.7 | 0.2 | 4.5 | −0.1 | −1.8 | 15.3 |

Its least eigenvalue is 12.7 GPa, so it resists every strain. Its inverse is the compliance S, and one over the sum of S's upper left nine entries is the static bulk modulus under even pressure, 36.4 GPa.

#### Grüneisen parameters

The force constants were calculated again in each of the twelve strained cells. A mode with eigenvector e and angular frequency ω then has γᵢ = −⟨e|∂D/∂εᵢ|e⟩/(2ω²) = −∂ln ω/∂εᵢ, where D is the dynamical matrix, and its volume parameter is the mean of γ along x, y and z. The optical modes at Γ are these. Modes within 0.005 THz share their mean. No separate long-range electric term is added to the phonons, so the splitting of longitudinal from transverse optical modes is missing at Γ and rough near it.

| Mode | THz | Mostly | γ xx | γ yy | γ zz | γ volume |
| --- | --- | --- | --- | --- | --- | --- |
| 4 | 1.37 | F 65% | 0.76 | 0.92 | 1.90 | 1.20 |
| 5 | 1.47 | F 74% | 2.48 | 3.30 | 9.65 | 5.14 |
| 6 | 1.60 | F 43% | 2.18 | 5.09 | 1.41 | 2.89 |
| 7 | 1.67 | F 60% | 4.28 | 2.40 | 4.33 | 3.67 |
| 8 | 1.83 | F 63% | 2.24 | 2.84 | −1.87 | 1.07 |
| 9 | 1.87 | F 74% | 0.52 | 2.85 | 0.99 | 1.46 |
| 10 | 2.01 | F 57% | 1.62 | 3.72 | 1.47 | 2.27 |
| 11 | 2.09 | F 58% | 0.96 | 1.44 | 0.14 | 0.85 |
| 12 | 2.22 | F 49% | 3.74 | 1.64 | 1.02 | 2.14 |
| 13 | 2.29 | F 45% | 0.88 | 1.26 | −0.06 | 0.70 |
| 14 | 2.43 | F 60% | 2.10 | 1.29 | 1.61 | 1.67 |
| 15 | 2.47 | F 56% | 1.82 | 2.72 | 0.81 | 1.78 |
| 16 | 2.52 | F 55% | 1.52 | 1.98 | 1.54 | 1.68 |
| 17 | 2.53 | F 56% | 0.82 | 1.76 | 1.39 | 1.32 |
| 18 | 2.65 | F 58% | 1.19 | 2.85 | 0.28 | 1.44 |
| 19 | 2.71 | F 50% | 1.18 | 0.90 | 0.97 | 1.02 |
| 20 | 2.83 | F 48% | 1.65 | 0.07 | −0.47 | 0.42 |
| 21 | 2.86 | F 45% | 2.22 | 0.28 | 1.86 | 1.45 |
| 22 | 2.96 | F 57% | 1.26 | 2.72 | 1.45 | 1.81 |
| 23 | 3.02 | F 48% | 2.97 | 1.00 | 0.49 | 1.49 |
| 24 | 3.06 | F 46% | 1.41 | 2.41 | 0.53 | 1.45 |
| 25 | 3.14 | F 45% | 0.74 | 1.46 | 0.48 | 0.89 |
| 26 | 3.27 | F 53% | 2.53 | 1.84 | 0.62 | 1.66 |
| 27 | 3.29 | F 59% | 1.01 | 1.65 | 0.85 | 1.17 |
| 28 | 3.38 | F 66% | 2.97 | 2.45 | 1.98 | 2.47 |
| 29 | 3.52 | F 47% | 2.40 | 1.71 | 0.18 | 1.43 |
| 30 | 3.57 | F 53% | 1.34 | 1.58 | 1.33 | 1.42 |
| 31 | 3.67 | F 66% | 0.75 | 1.12 | 1.58 | 1.15 |
| 32 | 3.76 | F 42% | 3.68 | 1.98 | 0.94 | 2.20 |
| 33 | 3.80 | F 57% | 0.99 | 1.61 | 1.80 | 1.47 |
| 34 | 3.88 | F 48% | 1.58 | 1.43 | 0.36 | 1.12 |
| 35 | 3.98 | F 45% | 1.13 | 2.38 | 0.68 | 1.40 |
| 36 | 4.10 | F 46% | 1.87 | 2.12 | 1.03 | 1.67 |
| 37 | 4.18 | F 46% | 1.18 | 1.10 | 0.96 | 1.08 |
| 38 | 4.20 | F 47% | 1.22 | 2.36 | 0.88 | 1.48 |
| 39 | 4.30 | F 38% | 1.11 | 1.69 | 1.47 | 1.42 |
| 40 | 4.44 | F 49% | 0.97 | 1.20 | 0.61 | 0.93 |
| 41 | 4.51 | F 50% | −0.09 | 1.18 | 0.34 | 0.48 |
| 42 | 4.61 | F 49% | 1.06 | 1.55 | 1.12 | 1.24 |
| 43 | 4.66 | F 51% | 0.44 | 1.29 | 1.41 | 1.04 |
| 44 | 4.74 | F 44% | 0.40 | 1.27 | 1.33 | 1.00 |
| 45 | 4.81 | Na 53% | 1.13 | 2.50 | 0.97 | 1.53 |
| 46 | 4.85 | Na 47% | 0.47 | 1.26 | 0.99 | 0.91 |
| 47 | 4.94 | F 53% | 0.99 | 1.70 | 0.86 | 1.18 |
| 48 | 5.07 | F 40% | 0.21 | 0.82 | 1.92 | 0.98 |
| 49 | 5.16 | F 50% | 1.01 | 1.29 | 1.50 | 1.27 |
| 50 | 5.28 | F 47% | 1.25 | 1.45 | 1.26 | 1.32 |
| 51 | 5.30 | F 40% | 1.03 | 1.55 | 0.89 | 1.16 |
| 52 | 5.47 | F 49% | 0.80 | 1.60 | 1.49 | 1.30 |
| 53 | 5.50 | F 55% | 0.38 | 0.76 | 0.94 | 0.69 |
| 54 | 5.65 | Na 46% | 1.60 | 1.57 | 0.53 | 1.23 |
| 55 | 5.68 | F 48% | 0.96 | 1.48 | 1.51 | 1.32 |
| 56 | 5.78 | Na 56% | 1.64 | 1.50 | 1.20 | 1.45 |
| 57 | 5.80 | F 54% | 0.82 | 1.14 | 1.11 | 1.02 |
| 58 | 5.90 | F 48% | 0.52 | 1.22 | 1.33 | 1.02 |
| 59 | 6.02 | F 56% | 0.67 | 0.92 | 1.57 | 1.05 |
| 60 | 6.10 | F 55% | 0.60 | 0.61 | 1.09 | 0.77 |
| 61 | 6.16 | F 47% | 0.94 | 1.41 | 1.31 | 1.22 |
| 62 | 6.23 | Na 49% | 0.53 | 1.15 | 1.38 | 1.02 |
| 63 | 6.38 | F 62% | 0.28 | 0.93 | 0.99 | 0.73 |
| 64 | 6.47 | F 73% | 0.59 | 0.73 | 0.82 | 0.72 |
| 65 | 6.48 | F 66% | 0.70 | 0.76 | 0.90 | 0.79 |
| 66 | 6.59 | F 68% | 0.55 | 1.13 | 0.98 | 0.89 |
| 67 | 6.72 | F 68% | 0.39 | 0.87 | 0.93 | 0.73 |
| 68 | 6.85 | F 65% | 0.61 | 0.63 | 1.28 | 0.84 |
| 69 | 6.93 | F 70% | 0.56 | 1.03 | 0.71 | 0.77 |
| 70 | 6.99 | F 56% | 0.85 | 1.15 | 1.22 | 1.07 |
| 71 | 7.15 | F 62% | 1.03 | 1.48 | 1.47 | 1.33 |
| 72 | 7.34 | F 66% | 0.81 | 1.03 | 0.80 | 0.88 |
| 73 | 7.38 | F 69% | 0.98 | 0.84 | 0.78 | 0.87 |
| 74 | 7.52 | F 55% | 0.41 | 1.24 | 0.77 | 0.80 |
| 75 | 7.57 | F 69% | 0.78 | 0.98 | 1.02 | 0.93 |
| 76 | 7.74 | F 63% | 0.84 | 0.90 | 1.25 | 1.00 |
| 77 | 7.94 | F 67% | 0.43 | 1.27 | 0.85 | 0.85 |
| 78 | 8.09 | F 72% | 0.68 | 0.84 | 1.30 | 0.94 |
| 79 | 8.18 | F 71% | 0.88 | 1.02 | 0.89 | 0.93 |
| 80 | 8.26 | F 45% | 0.27 | 1.84 | 1.24 | 1.12 |
| 81 | 8.31 | F 68% | 0.54 | 0.61 | 0.48 | 0.54 |
| 82 | 8.41 | F 74% | 0.68 | 0.77 | 0.72 | 0.72 |
| 83 | 8.45 | F 79% | 0.75 | 0.79 | 0.61 | 0.72 |
| 84 | 8.48 | F 79% | 0.53 | 0.73 | 0.97 | 0.75 |
| 85 | 8.56 | F 65% | 0.41 | 0.91 | 1.05 | 0.79 |
| 86 | 8.65 | F 82% | 0.51 | 0.57 | 0.74 | 0.61 |
| 87 | 8.78 | F 73% | 0.50 | 0.88 | 1.15 | 0.84 |
| 88 | 8.86 | F 59% | 0.80 | 1.47 | 0.94 | 1.07 |
| 89 | 8.95 | F 81% | 0.76 | 0.75 | 0.61 | 0.71 |
| 90 | 8.99 | F 70% | 0.45 | 0.87 | 0.68 | 0.67 |
| 91 | 9.10 | F 79% | 0.56 | 0.75 | 0.82 | 0.71 |
| 92 | 9.21 | F 78% | 0.54 | 0.89 | 0.63 | 0.69 |
| 93 | 9.24 | F 83% | 0.48 | 0.54 | 0.69 | 0.57 |
| 94 | 9.33 | F 70% | 0.63 | 0.92 | 0.68 | 0.74 |
| 95 | 9.73 | F 68% | 0.73 | 0.69 | 1.22 | 0.88 |
| 96 | 9.79 | F 74% | 0.99 | 0.93 | 0.90 | 0.94 |
| 97 | 9.87 | F 52% | 0.50 | 0.45 | 0.90 | 0.62 |
| 98 | 10.19 | F 57% | 0.88 | 0.61 | 0.94 | 0.81 |
| 99 | 10.23 | F 51% | 0.37 | 0.60 | 0.97 | 0.65 |
| 100 | 10.55 | F 57% | 0.62 | 0.56 | 1.07 | 0.75 |
| 101 | 10.59 | F 71% | 0.34 | 0.51 | 0.66 | 0.50 |
| 102 | 10.71 | F 51% | 0.78 | 0.82 | 1.24 | 0.95 |
| 103 | 10.90 | F 90% | 0.26 | 0.33 | 0.43 | 0.34 |
| 104 | 10.94 | F 77% | 0.46 | 1.01 | 0.70 | 0.72 |
| 105 | 11.10 | F 88% | 0.36 | 0.50 | 0.50 | 0.45 |
| 106 | 11.12 | F 71% | 0.65 | 0.70 | 0.70 | 0.68 |
| 107 | 11.23 | F 78% | 0.27 | 0.48 | 0.52 | 0.42 |
| 108 | 11.30 | F 72% | 0.35 | 0.31 | 0.69 | 0.45 |
| 109 | 11.35 | F 73% | 0.42 | 0.60 | 1.03 | 0.69 |
| 110 | 11.66 | F 92% | 0.03 | 0.29 | 0.40 | 0.24 |
| 111 | 11.80 | F 59% | 0.17 | 0.93 | 1.03 | 0.71 |
| 112 | 11.89 | F 56% | 0.23 | 1.00 | 0.90 | 0.71 |
| 113 | 11.95 | F 80% | 0.37 | 0.50 | 0.39 | 0.42 |
| 114 | 12.08 | F 86% | 0.34 | 0.59 | 0.54 | 0.49 |
| 115 | 12.48 | F 63% | 0.25 | 0.88 | 0.40 | 0.51 |
| 116 | 12.52 | F 88% | 0.30 | 0.50 | 0.57 | 0.46 |
| 117 | 12.66 | F 65% | 0.77 | 0.82 | 0.71 | 0.77 |
| 118 | 12.75 | F 67% | 0.87 | 0.78 | 0.89 | 0.85 |
| 119 | 13.01 | F 67% | 0.51 | 0.68 | 0.62 | 0.60 |
| 120 | 13.12 | F 73% | 0.38 | 0.43 | 0.37 | 0.39 |
| 121 | 13.26 | F 67% | 0.50 | 0.63 | 0.61 | 0.58 |
| 122 | 13.33 | F 72% | 0.29 | 0.53 | 0.33 | 0.38 |
| 123 | 13.44 | F 78% | 0.23 | 0.27 | 0.37 | 0.29 |
| 124 | 13.54 | F 74% | 0.22 | 0.35 | 0.27 | 0.28 |
| 125 | 13.62 | F 82% | 0.35 | 0.32 | 0.25 | 0.31 |
| 126 | 13.70 | F 75% | 0.27 | 0.63 | 0.38 | 0.42 |
| 127 | 13.80 | F 64% | 0.63 | 0.59 | 0.62 | 0.61 |
| 128 | 13.88 | F 70% | 0.49 | 0.41 | 0.58 | 0.50 |
| 129 | 13.93 | F 67% | 0.70 | 0.71 | 0.62 | 0.68 |
| 130 | 13.97 | F 72% | 0.67 | 0.74 | 0.59 | 0.67 |
| 131 | 14.06 | F 74% | 0.31 | 0.54 | 0.49 | 0.45 |
| 132 | 14.12 | F 76% | 0.25 | 0.39 | 0.32 | 0.32 |
| 133 | 14.22 | F 69% | 0.49 | 0.73 | 0.47 | 0.57 |
| 134 | 14.31 | F 68% | 0.71 | 0.65 | 0.81 | 0.73 |
| 135 | 14.39 | F 68% | 1.01 | 0.84 | 0.70 | 0.85 |
| 136 | 14.44 | F 76% | 0.37 | 0.65 | 0.52 | 0.52 |
| 137 | 14.49 | F 62% | 0.54 | 0.69 | 0.64 | 0.62 |
| 138 | 14.58 | F 81% | 0.35 | 0.48 | 0.34 | 0.39 |
| 139 | 14.68 | F 80% | 0.61 | 0.39 | 0.54 | 0.52 |
| 140 | 14.72 | F 70% | 0.47 | 0.69 | 0.53 | 0.56 |
| 141 | 14.79 | F 76% | 0.76 | 0.55 | 0.49 | 0.60 |
| 142 | 14.92 | F 66% | 0.55 | 0.80 | 0.48 | 0.61 |
| 143 | 14.94 | F 75% | 0.59 | 0.57 | 0.50 | 0.56 |
| 144 | 15.06 | F 76% | 0.85 | 0.59 | 0.32 | 0.58 |
| 145 | 15.11 | F 65% | 0.28 | 0.75 | 0.30 | 0.44 |
| 146 | 15.24 | F 73% | 0.42 | 0.58 | 0.39 | 0.46 |
| 147 | 15.34 | F 48% | 0.70 | 0.77 | 0.47 | 0.65 |
| 148 | 15.42 | F 61% | 0.76 | 0.65 | 0.67 | 0.69 |
| 149 | 15.52 | F 62% | 0.64 | 0.62 | 0.46 | 0.57 |
| 150 | 15.70 | F 49% | 0.47 | 0.59 | 0.60 | 0.55 |
| 151 | 15.74 | F 39% | 0.61 | 0.60 | 0.38 | 0.53 |
| 152 | 15.89 | F 41% | 0.43 | 0.41 | 0.37 | 0.40 |
| 153 | 16.12 | F 53% | 0.38 | 0.30 | 0.33 | 0.33 |
| 154 | 16.31 | F 46% | 0.54 | 0.68 | 0.53 | 0.58 |
| 155 | 16.38 | F 46% | 0.51 | 0.36 | 0.40 | 0.43 |
| 156 | 16.42 | F 52% | 0.38 | 0.53 | 0.33 | 0.41 |
| 157 | 16.67 | F 45% | 0.63 | 0.53 | 1.02 | 0.73 |
| 158 | 16.69 | Li 45% | 0.55 | 0.80 | 0.80 | 0.72 |
| 159 | 16.91 | F 37% | 0.45 | 0.65 | 0.43 | 0.51 |
| 160 | 17.04 | F 44% | 0.36 | 0.63 | 0.32 | 0.43 |
| 161 | 17.48 | Li 67% | 0.76 | 0.99 | 1.06 | 0.94 |
| 162 | 17.56 | Li 48% | 0.83 | 1.01 | 0.80 | 0.88 |
| 163 | 18.01 | Li 64% | 0.73 | 0.93 | 0.96 | 0.87 |
| 164 | 18.33 | Li 71% | 1.29 | 1.29 | 0.76 | 1.11 |
| 165 | 18.57 | F 69% | 0.25 | 0.41 | 0.27 | 0.31 |
| 166 | 18.81 | F 68% | 0.19 | 0.48 | 0.17 | 0.28 |
| 167 | 18.92 | F 81% | 0.64 | 0.51 | 0.10 | 0.42 |
| 168 | 19.28 | F 54% | 0.41 | 0.44 | 0.55 | 0.46 |
| 169 | 19.47 | F 75% | 0.59 | 0.22 | 0.34 | 0.39 |
| 170 | 19.62 | F 71% | 0.59 | 0.28 | 0.48 | 0.45 |
| 171 | 20.38 | Si 62% | −0.05 | 0.95 | 0.21 | 0.37 |
| 172 | 20.74 | Li 57% | 0.66 | 0.71 | 0.74 | 0.70 |
| 173 | 20.79 | Si 60% | −0.21 | 0.14 | 0.49 | 0.14 |
| 174 | 20.93 | Si 49% | 0.15 | 0.40 | 0.49 | 0.35 |
| 175 | 21.28 | Si 61% | −0.01 | 0.65 | 0.36 | 0.33 |
| 176 | 21.30 | Si 57% | 0.32 | −0.08 | 0.85 | 0.36 |
| 177 | 21.61 | Si 62% | 0.12 | 0.36 | 0.17 | 0.22 |
| 178 | 21.83 | Si 62% | 0.24 | 0.36 | 0.01 | 0.21 |
| 179 | 22.23 | Si 62% | 0.11 | 0.46 | 0.17 | 0.25 |
| 180 | 22.30 | Si 59% | 0.29 | 0.54 | 0.22 | 0.35 |
| 181 | 22.47 | Si 62% | 0.36 | 0.38 | 0.26 | 0.33 |
| 182 | 22.96 | Si 63% | 0.33 | 0.25 | 0.29 | 0.29 |
| 183 | 23.06 | Si 62% | 0.19 | 0.25 | 0.35 | 0.26 |
| 184 | 23.37 | Si 63% | 0.29 | 0.31 | 0.27 | 0.29 |
| 185 | 23.72 | Si 66% | 0.37 | 0.14 | 0.30 | 0.27 |
| 186 | 24.52 | Si 64% | 0.14 | 0.44 | 0.34 | 0.31 |
| 187 | 28.88 | O 80% | 0.46 | 0.14 | 0.33 | 0.31 |
| 188 | 29.32 | O 82% | 0.23 | 0.13 | −0.31 | 0.02 |
| 189 | 30.31 | O 80% | 0.45 | 0.23 | 0.11 | 0.26 |

Over the whole mesh, with the branches numbered by frequency at each wave vector:

| Branch | Range (THz) | Mean γ | Its standard deviation | Heat capacity at 300 K (k) | Mostly |
| --- | --- | --- | --- | --- | --- |
| 1 | 0.26 to 1.08 | 5.41 | 2.45 | 0.998 | F 58% |
| 2 | 0.34 to 1.39 | 2.40 | 1.25 | 0.997 | F 57% |
| 3 | 0.51 to 1.50 | 2.71 | 1.27 | 0.996 | F 58% |
| 4 | 1.32 to 1.58 | 2.36 | 1.16 | 0.995 | F 63% |
| 5 | 1.43 to 1.69 | 2.43 | 0.83 | 0.995 | F 60% |
| 6 | 1.55 to 1.79 | 2.17 | 0.65 | 0.994 | F 58% |
| 7 | 1.65 to 1.89 | 1.93 | 0.67 | 0.993 | F 60% |
| 8 | 1.73 to 2.00 | 1.71 | 0.51 | 0.993 | F 58% |
| 9 | 1.85 to 2.08 | 1.67 | 0.47 | 0.992 | F 58% |
| 10 | 1.96 to 2.17 | 1.53 | 0.55 | 0.991 | F 58% |
| 11 | 2.08 to 2.24 | 1.46 | 0.42 | 0.990 | F 57% |
| 12 | 2.18 to 2.32 | 1.40 | 0.39 | 0.989 | F 61% |
| 13 | 2.24 to 2.40 | 1.43 | 0.36 | 0.989 | F 60% |
| 14 | 2.31 to 2.47 | 1.48 | 0.40 | 0.988 | F 57% |
| 15 | 2.40 to 2.52 | 1.26 | 0.41 | 0.987 | F 55% |
| 16 | 2.45 to 2.61 | 1.40 | 0.36 | 0.986 | F 53% |
| 17 | 2.54 to 2.67 | 1.50 | 0.33 | 0.986 | F 52% |
| 18 | 2.63 to 2.75 | 1.56 | 0.29 | 0.985 | F 52% |
| 19 | 2.67 to 2.82 | 1.47 | 0.30 | 0.984 | F 53% |
| 20 | 2.75 to 2.90 | 1.32 | 0.33 | 0.983 | F 53% |
| 21 | 2.84 to 2.97 | 1.36 | 0.26 | 0.982 | F 55% |
| 22 | 2.90 to 3.02 | 1.44 | 0.31 | 0.981 | F 53% |
| 23 | 2.96 to 3.10 | 1.44 | 0.25 | 0.981 | F 53% |
| 24 | 3.05 to 3.17 | 1.48 | 0.25 | 0.980 | F 51% |
| 25 | 3.13 to 3.28 | 1.43 | 0.28 | 0.979 | F 53% |
| 26 | 3.18 to 3.34 | 1.51 | 0.30 | 0.978 | F 55% |
| 27 | 3.25 to 3.39 | 1.47 | 0.26 | 0.977 | F 53% |
| 28 | 3.34 to 3.46 | 1.54 | 0.28 | 0.976 | F 54% |
| 29 | 3.41 to 3.54 | 1.59 | 0.27 | 0.975 | F 53% |
| 30 | 3.48 to 3.63 | 1.51 | 0.24 | 0.974 | F 51% |
| 31 | 3.53 to 3.70 | 1.46 | 0.22 | 0.973 | F 49% |
| 32 | 3.60 to 3.77 | 1.63 | 0.28 | 0.971 | F 51% |
| 33 | 3.70 to 3.86 | 1.42 | 0.30 | 0.970 | F 50% |
| 34 | 3.77 to 3.95 | 1.41 | 0.21 | 0.969 | F 53% |
| 35 | 3.87 to 4.08 | 1.35 | 0.21 | 0.967 | F 55% |
| 36 | 3.95 to 4.15 | 1.24 | 0.19 | 0.966 | F 52% |
| 37 | 4.06 to 4.20 | 1.28 | 0.20 | 0.964 | F 46% |
| 38 | 4.16 to 4.27 | 1.24 | 0.15 | 0.963 | F 47% |
| 39 | 4.23 to 4.35 | 1.26 | 0.22 | 0.962 | F 46% |
| 40 | 4.28 to 4.44 | 1.20 | 0.20 | 0.960 | F 47% |
| 41 | 4.38 to 4.53 | 1.16 | 0.25 | 0.959 | F 44% |
| 42 | 4.47 to 4.65 | 1.23 | 0.17 | 0.957 | F 43% |
| 43 | 4.54 to 4.72 | 1.16 | 0.16 | 0.955 | F 45% |
| 44 | 4.63 to 4.79 | 1.05 | 0.18 | 0.954 | F 44% |
| 45 | 4.74 to 4.87 | 1.18 | 0.18 | 0.952 | Na 41% |
| 46 | 4.84 to 4.96 | 1.20 | 0.14 | 0.950 | Na 44% |
| 47 | 4.91 to 5.07 | 1.13 | 0.13 | 0.949 | F 44% |
| 48 | 4.98 to 5.14 | 1.12 | 0.13 | 0.947 | F 42% |
| 49 | 5.07 to 5.20 | 1.10 | 0.15 | 0.945 | F 44% |
| 50 | 5.16 to 5.31 | 1.28 | 0.18 | 0.943 | F 44% |
| 51 | 5.22 to 5.41 | 1.13 | 0.17 | 0.942 | F 45% |
| 52 | 5.33 to 5.50 | 1.14 | 0.20 | 0.940 | F 47% |
| 53 | 5.41 to 5.61 | 0.99 | 0.21 | 0.938 | F 45% |
| 54 | 5.50 to 5.68 | 1.12 | 0.19 | 0.936 | Na 42% |
| 55 | 5.64 to 5.78 | 1.15 | 0.18 | 0.933 | Na 43% |
| 56 | 5.71 to 5.86 | 1.08 | 0.16 | 0.932 | F 49% |
| 57 | 5.81 to 5.98 | 1.10 | 0.14 | 0.929 | F 53% |
| 58 | 5.91 to 6.08 | 0.97 | 0.11 | 0.927 | F 53% |
| 59 | 5.99 to 6.15 | 0.99 | 0.13 | 0.925 | F 57% |
| 60 | 6.10 to 6.24 | 0.93 | 0.12 | 0.923 | F 55% |
| 61 | 6.16 to 6.33 | 0.98 | 0.12 | 0.921 | F 52% |
| 62 | 6.21 to 6.40 | 0.99 | 0.15 | 0.919 | F 52% |
| 63 | 6.29 to 6.46 | 0.91 | 0.12 | 0.917 | F 54% |
| 64 | 6.38 to 6.56 | 0.86 | 0.10 | 0.915 | F 62% |
| 65 | 6.41 to 6.61 | 0.84 | 0.10 | 0.914 | F 65% |
| 66 | 6.55 to 6.68 | 0.85 | 0.09 | 0.912 | F 66% |
| 67 | 6.66 to 6.82 | 0.82 | 0.11 | 0.909 | F 66% |
| 68 | 6.78 to 6.97 | 0.86 | 0.09 | 0.905 | F 68% |
| 69 | 6.90 to 7.05 | 0.96 | 0.09 | 0.903 | F 64% |
| 70 | 6.99 to 7.14 | 0.94 | 0.16 | 0.900 | F 65% |
| 71 | 7.09 to 7.25 | 1.03 | 0.15 | 0.897 | F 66% |
| 72 | 7.20 to 7.39 | 0.98 | 0.10 | 0.894 | F 66% |
| 73 | 7.36 to 7.51 | 0.93 | 0.11 | 0.890 | F 65% |
| 74 | 7.43 to 7.63 | 0.92 | 0.08 | 0.888 | F 64% |
| 75 | 7.52 to 7.72 | 0.94 | 0.08 | 0.885 | F 65% |
| 76 | 7.70 to 7.85 | 0.90 | 0.08 | 0.881 | F 65% |
| 77 | 7.82 to 7.98 | 0.86 | 0.06 | 0.877 | F 66% |
| 78 | 7.92 to 8.12 | 0.82 | 0.07 | 0.873 | F 67% |
| 79 | 8.07 to 8.23 | 0.78 | 0.09 | 0.870 | F 67% |
| 80 | 8.17 to 8.32 | 0.70 | 0.15 | 0.867 | F 65% |
| 81 | 8.25 to 8.38 | 0.74 | 0.16 | 0.864 | F 68% |
| 82 | 8.29 to 8.46 | 0.82 | 0.14 | 0.863 | F 65% |
| 83 | 8.39 to 8.52 | 0.75 | 0.11 | 0.860 | F 75% |
| 84 | 8.48 to 8.59 | 0.68 | 0.14 | 0.858 | F 76% |
| 85 | 8.56 to 8.66 | 0.66 | 0.16 | 0.856 | F 74% |
| 86 | 8.64 to 8.77 | 0.74 | 0.12 | 0.853 | F 70% |
| 87 | 8.71 to 8.86 | 0.83 | 0.15 | 0.850 | F 71% |
| 88 | 8.82 to 8.96 | 0.82 | 0.25 | 0.848 | F 71% |
| 89 | 8.91 to 9.03 | 1.12 | 0.14 | 0.845 | F 61% |
| 90 | 8.99 to 9.09 | 0.77 | 0.07 | 0.842 | F 74% |
| 91 | 9.10 to 9.17 | 0.53 | 0.08 | 0.839 | F 84% |
| 92 | 9.17 to 9.29 | 0.56 | 0.05 | 0.837 | F 83% |
| 93 | 9.23 to 9.41 | 0.72 | 0.10 | 0.834 | F 77% |
| 94 | 9.32 to 9.60 | 0.86 | 0.09 | 0.829 | F 66% |
| 95 | 9.63 to 9.79 | 0.92 | 0.05 | 0.821 | F 64% |
| 96 | 9.72 to 9.83 | 0.68 | 0.07 | 0.819 | F 77% |
| 97 | 9.83 to 9.99 | 0.81 | 0.07 | 0.814 | F 56% |
| 98 | 10.08 to 10.21 | 0.77 | 0.09 | 0.806 | F 52% |
| 99 | 10.21 to 10.35 | 0.79 | 0.09 | 0.802 | F 54% |
| 100 | 10.55 to 10.63 | 0.60 | 0.10 | 0.792 | F 59% |
| 101 | 10.56 to 10.70 | 0.53 | 0.09 | 0.790 | F 67% |
| 102 | 10.67 to 10.80 | 0.82 | 0.09 | 0.787 | F 61% |
| 103 | 10.86 to 10.93 | 0.43 | 0.05 | 0.781 | F 87% |
| 104 | 10.95 to 11.01 | 0.88 | 0.08 | 0.778 | F 76% |
| 105 | 11.01 to 11.10 | 0.44 | 0.08 | 0.776 | F 78% |
| 106 | 11.10 to 11.14 | 0.41 | 0.05 | 0.773 | F 87% |
| 107 | 11.16 to 11.26 | 0.55 | 0.08 | 0.770 | F 78% |
| 108 | 11.27 to 11.36 | 0.71 | 0.13 | 0.766 | F 76% |
| 109 | 11.35 to 11.51 | 0.57 | 0.13 | 0.762 | F 64% |
| 110 | 11.65 to 11.70 | 0.26 | 0.01 | 0.754 | F 91% |
| 111 | 11.76 to 11.86 | 0.64 | 0.08 | 0.749 | F 66% |
| 112 | 11.86 to 11.93 | 0.65 | 0.11 | 0.746 | F 60% |
| 113 | 11.94 to 12.01 | 0.48 | 0.07 | 0.743 | F 72% |
| 114 | 12.05 to 12.13 | 0.48 | 0.02 | 0.739 | F 87% |
| 115 | 12.44 to 12.53 | 0.51 | 0.06 | 0.725 | F 76% |
| 116 | 12.51 to 12.58 | 0.50 | 0.06 | 0.723 | F 79% |
| 117 | 12.60 to 12.70 | 0.83 | 0.09 | 0.719 | F 61% |
| 118 | 12.76 to 12.91 | 0.66 | 0.07 | 0.712 | F 66% |
| 119 | 12.98 to 13.07 | 0.57 | 0.06 | 0.705 | F 64% |
| 120 | 13.11 to 13.25 | 0.54 | 0.12 | 0.699 | F 67% |
| 121 | 13.22 to 13.32 | 0.45 | 0.09 | 0.696 | F 72% |
| 122 | 13.32 to 13.45 | 0.37 | 0.05 | 0.692 | F 71% |
| 123 | 13.39 to 13.51 | 0.31 | 0.04 | 0.690 | F 75% |
| 124 | 13.49 to 13.62 | 0.37 | 0.06 | 0.686 | F 79% |
| 125 | 13.57 to 13.69 | 0.41 | 0.07 | 0.682 | F 78% |
| 126 | 13.68 to 13.80 | 0.42 | 0.05 | 0.679 | F 73% |
| 127 | 13.76 to 13.85 | 0.41 | 0.05 | 0.676 | F 75% |
| 128 | 13.84 to 13.93 | 0.42 | 0.06 | 0.673 | F 75% |
| 129 | 13.88 to 14.00 | 0.49 | 0.11 | 0.671 | F 71% |
| 130 | 13.97 to 14.08 | 0.60 | 0.09 | 0.668 | F 73% |
| 131 | 14.03 to 14.13 | 0.55 | 0.08 | 0.666 | F 74% |
| 132 | 14.08 to 14.19 | 0.52 | 0.09 | 0.664 | F 75% |
| 133 | 14.17 to 14.28 | 0.57 | 0.08 | 0.661 | F 72% |
| 134 | 14.20 to 14.37 | 0.59 | 0.07 | 0.659 | F 71% |
| 135 | 14.27 to 14.44 | 0.56 | 0.07 | 0.656 | F 74% |
| 136 | 14.36 to 14.54 | 0.63 | 0.09 | 0.653 | F 67% |
| 137 | 14.45 to 14.59 | 0.59 | 0.10 | 0.650 | F 67% |
| 138 | 14.51 to 14.65 | 0.56 | 0.12 | 0.647 | F 71% |
| 139 | 14.60 to 14.73 | 0.56 | 0.09 | 0.644 | F 71% |
| 140 | 14.67 to 14.79 | 0.59 | 0.09 | 0.642 | F 71% |
| 141 | 14.76 to 14.86 | 0.60 | 0.10 | 0.639 | F 71% |
| 142 | 14.83 to 14.97 | 0.55 | 0.07 | 0.636 | F 72% |
| 143 | 14.94 to 15.05 | 0.52 | 0.06 | 0.632 | F 72% |
| 144 | 14.99 to 15.09 | 0.52 | 0.06 | 0.630 | F 74% |
| 145 | 15.05 to 15.18 | 0.52 | 0.07 | 0.628 | F 70% |
| 146 | 15.16 to 15.31 | 0.58 | 0.07 | 0.623 | F 64% |
| 147 | 15.27 to 15.41 | 0.70 | 0.12 | 0.619 | F 60% |
| 148 | 15.36 to 15.55 | 0.68 | 0.08 | 0.616 | F 61% |
| 149 | 15.54 to 15.75 | 0.57 | 0.09 | 0.608 | F 47% |
| 150 | 15.68 to 15.84 | 0.49 | 0.08 | 0.604 | F 47% |
| 151 | 15.74 to 16.00 | 0.51 | 0.06 | 0.599 | F 49% |
| 152 | 15.88 to 16.08 | 0.42 | 0.07 | 0.594 | F 48% |
| 153 | 16.04 to 16.22 | 0.48 | 0.07 | 0.591 | F 49% |
| 154 | 16.14 to 16.37 | 0.55 | 0.09 | 0.585 | F 46% |
| 155 | 16.33 to 16.48 | 0.47 | 0.07 | 0.581 | F 48% |
| 156 | 16.40 to 16.65 | 0.49 | 0.04 | 0.577 | F 47% |
| 157 | 16.58 to 16.77 | 0.66 | 0.10 | 0.571 | F 43% |
| 158 | 16.71 to 16.88 | 0.63 | 0.10 | 0.566 | F 40% |
| 159 | 16.82 to 17.06 | 0.53 | 0.06 | 0.561 | F 42% |
| 160 | 16.95 to 17.31 | 0.51 | 0.05 | 0.555 | F 44% |
| 161 | 17.42 to 17.70 | 0.91 | 0.06 | 0.539 | Li 58% |
| 162 | 17.57 to 17.81 | 0.87 | 0.05 | 0.533 | Li 50% |
| 163 | 17.95 to 18.19 | 0.82 | 0.06 | 0.520 | Li 67% |
| 164 | 18.19 to 18.43 | 1.02 | 0.09 | 0.511 | Li 63% |
| 165 | 18.47 to 18.60 | 0.32 | 0.03 | 0.504 | F 67% |
| 166 | 18.77 to 18.85 | 0.30 | 0.02 | 0.495 | F 66% |
| 167 | 18.94 to 19.17 | 0.40 | 0.02 | 0.486 | F 76% |
| 168 | 19.19 to 19.32 | 0.46 | 0.02 | 0.479 | F 57% |
| 169 | 19.44 to 19.66 | 0.40 | 0.02 | 0.469 | F 73% |
| 170 | 19.62 to 19.95 | 0.42 | 0.04 | 0.462 | F 67% |
| 171 | 20.38 to 20.60 | 0.36 | 0.03 | 0.438 | Si 58% |
| 172 | 20.68 to 20.78 | 0.74 | 0.10 | 0.429 | Li 58% |
| 173 | 20.81 to 20.97 | 0.28 | 0.07 | 0.425 | Si 56% |
| 174 | 20.95 to 21.25 | 0.25 | 0.07 | 0.417 | Si 58% |
| 175 | 21.19 to 21.44 | 0.33 | 0.04 | 0.411 | Si 57% |
| 176 | 21.33 to 21.63 | 0.27 | 0.03 | 0.406 | Si 59% |
| 177 | 21.62 to 21.82 | 0.27 | 0.02 | 0.398 | Si 60% |
| 178 | 21.77 to 22.13 | 0.29 | 0.03 | 0.392 | Si 60% |
| 179 | 21.99 to 22.39 | 0.29 | 0.02 | 0.385 | Si 62% |
| 180 | 22.25 to 22.76 | 0.28 | 0.03 | 0.375 | Si 62% |
| 181 | 22.49 to 23.05 | 0.29 | 0.03 | 0.365 | Si 62% |
| 182 | 22.93 to 23.37 | 0.32 | 0.03 | 0.355 | Si 63% |
| 183 | 23.09 to 23.56 | 0.28 | 0.03 | 0.348 | Si 63% |
| 184 | 23.37 to 24.02 | 0.30 | 0.03 | 0.340 | Si 63% |
| 185 | 23.71 to 24.31 | 0.31 | 0.03 | 0.332 | Si 64% |
| 186 | 24.28 to 24.61 | 0.29 | 0.02 | 0.320 | Si 64% |
| 187 | 28.89 to 29.24 | 0.30 | 0.02 | 0.210 | O 80% |
| 188 | 29.35 to 29.76 | 0.04 | 0.02 | 0.201 | O 81% |
| 189 | 30.33 to 31.02 | 0.26 | 0.01 | 0.182 | O 78% |

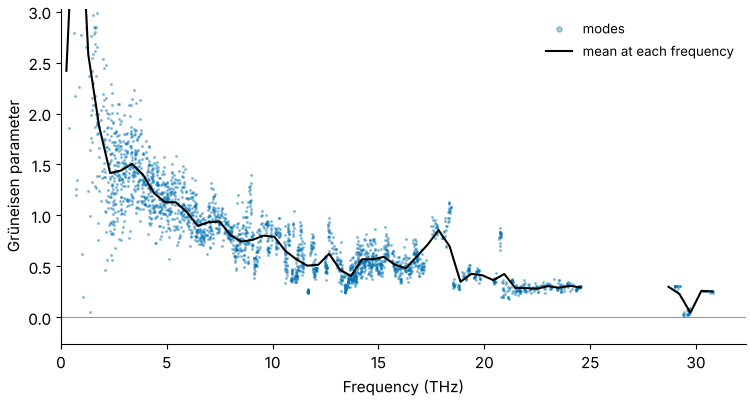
The volume Grüneisen parameters of 2,500 modes of S18 picked at random from the mesh, of which 16 lie outside the plot. A positive one softens as the crystal swells. Modes with a negative one hold 0.0% of the heat capacity at 300 K.

#### Expansion to first order

Warming at a fixed cell builds up a thermal pressure, positive in compression, whose slope with temperature is Σ c·γᵢ/V over the modes, where c is a mode's heat capacity. Letting the cell yield turns that into α = S·Σ c·γ/V. At 300 K, Cv = 2.2994 k per atom and V = 11.689 Å³ per atom, so Cv/V = 2.7159 MPa/K.

| Direction | γ, weighted by heat capacity | Thermal pressure's slope (MPa/K) | α (10⁻⁶/K) |
| --- | --- | --- | --- |
| xx | 0.895 | 2.430 | 20.84 |
| yy | 1.108 | 3.009 | 26.19 |
| zz | 0.947 | 2.571 | 25.06 |
| yz | 0.070 | 0.189 | 6.98 |
| xz | 0.041 | 0.111 | 8.86 |
| xy | −0.013 | −0.037 | −12.63 |

The first three add up to a volume coefficient of 72.1×10⁻⁶/K, and the shears are engineering strains. The tensor's principal values are 13.8, 27.8, 30.4×10⁻⁶/K. Zero-point motion alone swells the static cell by 1.49% in volume. The heat capacity at constant pressure adds T·V·α·C·α, which is 0.0499 k per atom at 300 K.

| T (K) | γ = αBV/Cv | α along a (10⁻⁶/K) | along b | along c | α volume | Volume over the static one (%) | Cp (J/(K mol of atoms)) |
| --- | --- | --- | --- | --- | --- | --- | --- |
| 30 | 2.118 | 2.77 | 4.45 | 4.32 | 12.97 | 1.505 | 1.570 |
| 40 | 1.872 | 5.47 | 6.68 | 5.57 | 18.90 | 1.521 | 2.592 |
| 50 | 1.717 | 7.73 | 8.77 | 6.71 | 24.26 | 1.542 | 3.630 |
| 75 | 1.483 | 11.52 | 13.09 | 9.32 | 35.22 | 1.617 | 6.112 |
| 100 | 1.337 | 13.80 | 16.30 | 11.60 | 43.54 | 1.716 | 8.395 |
| 125 | 1.234 | 15.41 | 18.77 | 13.53 | 50.08 | 1.833 | 10.484 |
| 150 | 1.159 | 16.68 | 20.73 | 15.14 | 55.36 | 1.966 | 12.365 |
| 200 | 1.061 | 18.57 | 23.59 | 17.59 | 63.18 | 2.263 | 15.477 |
| 250 | 1.003 | 19.90 | 25.51 | 19.28 | 68.46 | 2.593 | 17.807 |
| 300 | 0.966 | 20.84 | 26.82 | 20.46 | 72.09 | 2.945 | 19.533 |
| 350 | 0.942 | 21.52 | 27.74 | 21.30 | 74.65 | 3.312 | 20.825 |
| 400 | 0.925 | 22.02 | 28.41 | 21.92 | 76.49 | 3.690 | 21.809 |
| 450 | 0.913 | 22.39 | 28.90 | 22.37 | 77.86 | 4.076 | 22.576 |
| 500 | 0.904 | 22.68 | 29.27 | 22.72 | 78.89 | 4.468 | 23.188 |
| 600 | 0.892 | 23.08 | 29.77 | 23.19 | 80.32 | 5.265 | 24.102 |
| 700 | 0.885 | 23.34 | 30.10 | 23.50 | 81.22 | 6.073 | 24.760 |

Under 30 K the mesh is too coarse for the few modes that count. By 800 K the strain from warming has passed 1.7% in the mean or 3% in one direction, and a theory of first order gives no value.

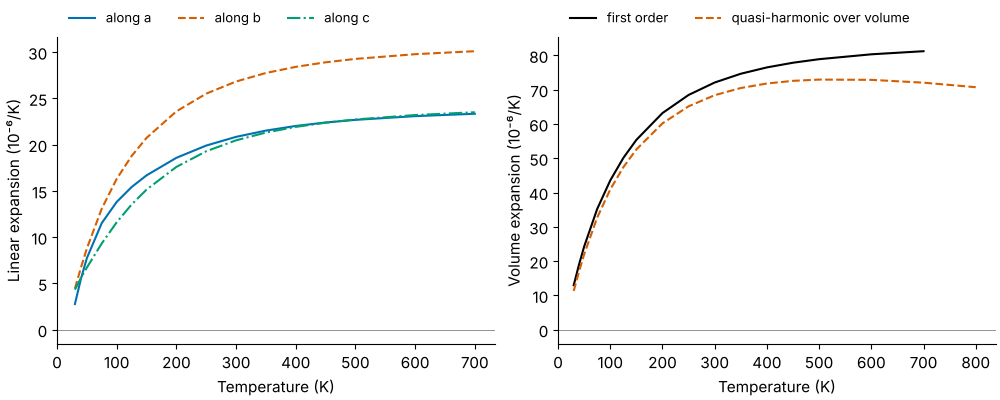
The coefficients of thermal expansion of S18, along the conventional cell's axes to first order (left) and of its volume (right). The first-order curves end before the strain from warming passes 1.7% in the mean or 3% in one direction. The quasi-harmonic curve ends where its least free energy leaves the volumes in the fit, or at 1,000 K.

#### The quasi-harmonic approximation over volume

At each of these volumes the cell's shape and the atoms were relaxed in the static potential, and the phonons were calculated again. Energies are in meV per atom, the static one being measured from the static minimum.

| Change (%) | Volume (Å³/atom) | Static energy | Static pressure (GPa) | Lowest mode (THz) | Mean (THz) | Phonons' free energy at 0 K | 300 K | 600 K | 900 K | In the fit |
| --- | --- | --- | --- | --- | --- | --- | --- | --- | --- | --- |
| −3.5 | 11.280 | 1.77 | 1.447 | 0.26 | 10.877 | 67.48 | 37.73 | −50.55 | −175.59 | yes |
| −2.0 | 11.455 | 0.56 | 0.785 | 0.26 | 10.772 | 66.83 | 36.50 | −52.73 | −178.78 | yes |
| −1.0 | 11.572 | 0.14 | 0.379 | 0.25 | 10.706 | 66.41 | 35.72 | −54.12 | −180.81 | yes |
| 0.0 | 11.689 | 0.00 | 0.000 | 0.25 | 10.640 | 66.00 | 34.90 | −55.58 | −182.95 | yes |
| 1.0 | 11.806 | 0.13 | −0.350 | 0.25 | 10.579 | 65.62 | 34.16 | −56.91 | −184.89 | yes |
| 2.0 | 11.923 | 0.50 | −0.673 | 0.23 | 10.518 | 65.25 | 33.41 | −58.26 | −186.87 | yes |
| 3.5 | 12.098 | 1.49 | −1.111 | 0.22 | 10.433 | 64.72 | 32.37 | −60.10 | −189.57 | yes |
| 5.0 | 12.273 | 2.92 | −1.509 | 0.20 | 10.352 | 64.22 | 31.44 | −61.75 | −191.99 | yes |
| 7.0 | 12.507 | 5.48 | −1.992 | 0.22 | 10.246 | 63.56 | 30.17 | −64.02 | −195.31 | yes |
| 9.5 | 12.799 | 9.61 | −2.520 | 0.14 | 10.115 | 62.75 | 28.28 | −67.49 | −200.42 | no |

Modes that are imaginary or under 0.1 THz are left out of the sums, and take their entropy with them. So the fit uses the longest run of volumes round the static one in which a real lowest mode keeps a third of its frequency, the share that is left out changes by under 0.05%, the cell relaxed, and the results lie on smooth curves.

The static energy is fitted by a third-order Birch–Murnaghan curve, which gives the calculated pressures within 0.02 GPa, and the phonons' free energy by a parabola, which misses it at 300 K by at most 0.037 meV per atom. Their sum F is least at the equilibrium volume. There B = V·∂²F/∂V², α = (∂s/∂V)/B with s the entropy, and Cp = Cv + T·V·B·α².

| T (K) | Volume (Å³/atom) | B (GPa) | α volume (10⁻⁶/K) | The same to first order | Cp (J/(K mol of atoms)) |
| --- | --- | --- | --- | --- | --- |
| 0 | 11.8647 | 34.7 | 0.0 | 0.0 | 0.000 |
| 50 | 11.8699 | 34.7 | 22.0 | 24.3 | 3.718 |
| 75 | 11.8782 | 34.7 | 32.7 | 35.2 | 6.216 |
| 100 | 11.8892 | 34.6 | 40.9 | 43.5 | 8.507 |
| 125 | 11.9024 | 34.5 | 47.4 | 50.1 | 10.600 |
| 150 | 11.9172 | 34.4 | 52.6 | 55.4 | 12.480 |
| 200 | 11.9509 | 34.2 | 60.2 | 63.2 | 15.582 |
| 250 | 11.9887 | 34.0 | 65.1 | 68.5 | 17.890 |
| 300 | 12.0288 | 33.7 | 68.4 | 72.1 | 19.588 |
| 350 | 12.0706 | 33.5 | 70.5 | 74.6 | 20.847 |
| 400 | 12.1138 | 33.2 | 71.8 | 76.5 | 21.795 |
| 450 | 12.1577 | 33.0 | 72.6 | 77.9 | 22.524 |
| 500 | 12.2019 | 32.8 | 72.9 | 78.9 | 23.094 |
| 600 | 12.2912 | 32.5 | 72.9 | 80.3 | 23.918 |
| 700 | 12.3808 | 32.2 | 72.0 | 81.2 | 24.474 |
| 800 | 12.4695 | 32.0 | 70.7 | none | 24.867 |

By 900 K the least free energy has left the volumes in the fit, and no value is given.

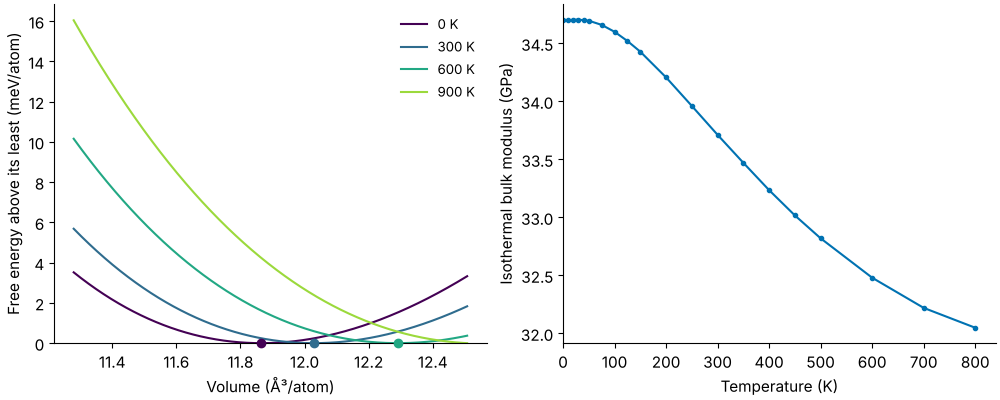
The fitted quasi-harmonic free energy of S18 against volume, each curve measured from its own lowest value, with a dot on each minimum that lies inside the range (left). The bulk modulus is the curvature at the minimum (right).

#### Error bars

The first-order calculation was repeated with a supercell of 1638 atoms, a mesh of 6×4×4 and strains of ±1.0%. Its lowest mode is 0.25 THz. At 300 K the two runs give the following.

| Run | α along a (10⁻⁶/K) | along b | along c | α volume | γ = αBV/Cv | Static B (GPa) | Cp (J/(K mol of atoms)) | Entropy (J/(K mol of atoms)) |
| --- | --- | --- | --- | --- | --- | --- | --- | --- |
| Main | 20.84 | 26.82 | 20.46 | 72.09 | 0.97 | 36.41 | 19.53 | 21.06 |
| Repeated | 22.33 | 25.94 | 19.76 | 71.83 | 0.96 | 36.46 | 19.53 | 21.07 |

The fit over volume was repeated without an outer volume.

| Fit | B (GPa) | α volume (10⁻⁶/K) |
| --- | --- | --- |
| All volumes | 33.71 | 68.39 |
| Without the smallest | 33.94 | 67.99 |
| Without the largest | 33.76 | 68.04 |

| Value | Source | Arithmetic | Change |
| --- | --- | --- | --- |
| Volume expansion, first order (10⁻⁶/K) | supercell, mesh and strain | 71.83 − 72.09 | −0.26 |
| Volume expansion, first order (10⁻⁶/K) | the two theories | 68.39 − 72.09 | −3.70 |
| Volume expansion, quasi-harmonic over volume (10⁻⁶/K) | the two theories | 72.09 − 68.39 | 3.70 |
| Volume expansion, quasi-harmonic over volume (10⁻⁶/K) | the fit's range | 67.99 − 68.39 | −0.40 |
| Grüneisen parameter, αBV/Cv | supercell, mesh and strain | 0.96 − 0.97 | −0.01 |
| Grüneisen parameter, αBV/Cv | the two theories | −3.70 × 0.0134, which is BV/Cv in 10⁶ K | −0.05 |
| Cp (J/(K mol of atoms)) | supercell, mesh and strain | 19.53 − 19.53 | 0.00 |
| Cp (J/(K mol of atoms)) | the expansion's bar | 2 × 3.71/72.09 × 0.42, which is Cp − Cv | 0.04 |
| Vibrational entropy (J/(K mol of atoms)) | supercell, mesh and strain | 21.07 − 21.06 | 0.01 |
| Static bulk modulus (GPa) | supercell, mesh and strain | 36.46 − 36.41 | 0.05 |
| Bulk modulus, quasi-harmonic over volume (GPa) | the fit's range | 33.94 − 33.71 | 0.23 |

A value's bar is the root of the sum of the squares of its changes, and at least one in the last place that is printed.

### The polymorph's values

| At 300 K | Value | Error bar | The bar covers |
| --- | --- | --- | --- |
| Volume expansion, first order (10⁻⁶/K) | 72.1 | ±3.7 | supercell, mesh and strain; the two theories |
| Volume expansion, quasi-harmonic over volume (10⁻⁶/K) | 68.4 | ±3.7 | the two theories; the fit's range |
| Grüneisen parameter, αBV/Cv | 0.97 | ±0.05 | supercell, mesh and strain; the two theories |
| Cp (J/(K mol of atoms)) | 19.53 | ±0.04 | supercell, mesh and strain; the expansion's bar |
| Vibrational entropy (J/(K mol of atoms)) | 21.06 | ±0.01 | supercell, mesh and strain |
| Static bulk modulus (GPa) | 36.4 | ±0.1 | supercell, mesh and strain |
| Bulk modulus, quasi-harmonic over volume (GPa) | 33.7 | ±0.2 | the fit's range |
| Cp (J/(g K)) | 0.997 | ±0.002 | supercell, mesh and strain; the expansion's bar |
| Debye temperature of the hot limit, from the mean square frequency (K) | 774 | not calculated | nothing |

The linear expansion of S18 at 300 K, to first order and in 10⁻⁶/K, is:

| Run | Along a | Along b | Along c | Least principal value | Middle | Greatest |
| --- | --- | --- | --- | --- | --- | --- |
| Main | 20.8 | 26.8 | 20.5 | 13.8 | 27.8 | 30.4 |
| Repeated with other settings | 22.3 | 25.9 | 19.8 | 15.0 | 28.0 | 28.8 |

As a test, six supercells were drawn from the harmonic phonons' own distribution of displacements, with zero-point motion. This is the rms force that the harmonic constants miss in them, as a share of the whole, at the first of 100, 300 and 600 K where it passes 40%. The test's supercell is smaller than the phonons', and has harmonic constants of its own. A large share need not shift an element's mean frequency much.

| T (K) | All atoms of S18 | Li | O | F | Na | Si | K |
| --- | --- | --- | --- | --- | --- | --- | --- |
| 300 | 36% | 39% | 27% | 38% | 71% | 23% | 40% |
| 600 | 81% | 50% | 40% | 83% | 97% | 29% | 53% |

No bar covers anharmonicity beyond the quasi-harmonic level or the functional's error. In S18 81% of the rms force at 600 K isn't harmonic, so its values at that temperature and above are rough. For Na in S18 71% of the rms force isn't harmonic at 300 K, so that element's motion is rough from there. No separate long-range electric term is added to the phonons, so the splitting of longitudinal from transverse optical modes is missing at Γ and rough near it. Values above room temperature assume that the phase survives.

## Inelastic neutron scattering of polymorph S18

The phonons here are calculated in the learned interatomic potential that was used for the structure search.

A neutron that creates a phonon loses that phonon's energy, so the scattering at each momentum transfer Q maps the spectrum. For one mode of angular frequency ω and eigenvector e, the strength is |Σ b·exp(−Q·U·Q/2)·(Q·e)/√m|²·(n + 1)·ħ/(2ω). Σ runs over the primitive cell's N atoms, b is the natural element's coherent scattering length in pymatgen's table, U the atom's mean square displacement, m its mass and n the mode's occupation. The dynamical matrix is taken at Q with the atoms' positions in its phases, so e already holds the phase factor through which the atoms interfere. S(Q, E) is the sum of the strengths in an energy bin, averaged over the directions of Q, and divided by N and by the bin's width. Modes under 0.1 THz are left out.

### Polymorph S18

The phonons are the learned potential's, from a supercell of 3402 atoms. In each of 40 shells of Q, 0.25 1/Å thick, 100 vectors were drawn at random. The table gives S(Q, E) in thousandths of fm² per meV and atom, averaged over ranges of Q in 1/Å. Empty rows are skipped. Below the optical modes the scattering comes from few of the vectors, and is the least sure. Warming fills the low modes, but its thermal factor also weakens every one-phonon line, so the warm spectrum can lie under the cold one at high energies.

| Energy (meV) | 20 K, Q 0 to 2 | 20 K, Q 2 to 4 | 20 K, Q 4 to 6 | 20 K, Q 6 to 8 | 20 K, Q 8 to 10 | 300 K, Q 2 to 10 |
| --- | --- | --- | --- | --- | --- | --- |
| 0.0 to 2.6 | 0.5 | 5.7 | 11.5 | 29.9 | 21.7 | 92.5 |
| 2.6 to 5.2 | 1.9 | 29.0 | 72.1 | 116.7 | 152.0 | 258.5 |
| 5.2 to 7.8 | 2.9 | 46.4 | 107.1 | 175.0 | 265.1 | 280.1 |
| 7.8 to 10.5 | 2.9 | 41.0 | 97.6 | 153.1 | 242.2 | 194.5 |
| 10.5 to 13.1 | 2.6 | 35.5 | 81.4 | 131.6 | 207.8 | 140.3 |
| 13.1 to 15.7 | 2.4 | 29.2 | 68.2 | 105.8 | 167.2 | 102.4 |
| 15.7 to 18.3 | 1.7 | 20.2 | 46.3 | 76.6 | 116.5 | 65.1 |
| 18.3 to 20.9 | 1.5 | 14.7 | 35.0 | 57.6 | 88.4 | 44.7 |
| 20.9 to 23.5 | 1.4 | 13.1 | 31.5 | 52.7 | 78.0 | 37.5 |
| 23.5 to 26.2 | 1.4 | 13.3 | 31.7 | 53.5 | 81.2 | 35.4 |
| 26.2 to 28.8 | 1.4 | 12.0 | 29.5 | 48.2 | 71.9 | 29.9 |
| 28.8 to 31.4 | 1.4 | 9.9 | 24.5 | 41.6 | 62.7 | 25.2 |
| 31.4 to 34.0 | 1.0 | 7.2 | 18.3 | 30.9 | 45.5 | 17.2 |
| 34.0 to 36.6 | 1.4 | 12.5 | 31.5 | 51.3 | 75.4 | 26.7 |
| 36.6 to 39.2 | 1.3 | 8.8 | 22.9 | 38.6 | 55.8 | 20.1 |
| 39.2 to 41.9 | 0.7 | 4.1 | 10.4 | 18.7 | 26.0 | 9.6 |
| 41.9 to 44.5 | 0.8 | 4.7 | 12.4 | 21.6 | 28.5 | 10.2 |
| 44.5 to 47.1 | 1.3 | 7.2 | 19.6 | 34.4 | 47.1 | 15.6 |
| 47.1 to 49.7 | 1.1 | 4.7 | 12.7 | 23.5 | 30.2 | 9.6 |
| 49.7 to 52.3 | 0.9 | 3.3 | 9.7 | 17.6 | 22.7 | 7.3 |
| 52.3 to 54.9 | 0.8 | 3.5 | 10.6 | 18.5 | 24.8 | 7.6 |
| 54.9 to 57.6 | 1.3 | 6.2 | 18.8 | 32.6 | 45.0 | 14.4 |
| 57.6 to 60.2 | 1.1 | 7.6 | 20.5 | 37.1 | 51.7 | 16.5 |
| 60.2 to 62.8 | 1.0 | 6.7 | 17.6 | 30.6 | 43.4 | 14.0 |
| 62.8 to 65.4 | 0.6 | 3.4 | 9.6 | 16.8 | 22.6 | 7.2 |
| 65.4 to 68.0 | 0.7 | 3.3 | 10.2 | 18.2 | 25.3 | 8.4 |
| 68.0 to 70.6 | 0.6 | 2.6 | 8.2 | 14.7 | 20.3 | 6.5 |
| 70.6 to 73.3 | 0.2 | 1.0 | 3.0 | 5.6 | 7.2 | 2.3 |
| 73.3 to 75.9 | 0.2 | 0.9 | 2.8 | 5.3 | 6.8 | 2.3 |
| 75.9 to 78.5 | 0.5 | 1.4 | 4.5 | 8.5 | 11.3 | 3.6 |
| 78.5 to 81.1 | 0.6 | 1.6 | 4.7 | 9.1 | 11.7 | 3.8 |
| 81.1 to 83.7 | 0.2 | 0.6 | 1.7 | 3.3 | 4.3 | 1.4 |
| 83.7 to 86.3 | 0.2 | 1.0 | 2.2 | 4.5 | 6.4 | 2.1 |
| 86.3 to 89.0 | 0.2 | 1.9 | 3.2 | 7.3 | 10.2 | 3.3 |
| 89.0 to 91.6 | 0.2 | 1.5 | 2.5 | 5.7 | 7.6 | 2.5 |
| 91.6 to 94.2 | 0.1 | 0.9 | 1.8 | 3.9 | 5.7 | 1.8 |
| 94.2 to 96.8 | 0.2 | 1.0 | 2.0 | 4.2 | 5.7 | 1.9 |
| 96.8 to 99.4 | 0.1 | 1.1 | 1.8 | 4.0 | 5.5 | 1.8 |
| 99.4 to 102.0 | 0.1 | 0.6 | 1.1 | 2.3 | 3.2 | 1.1 |
| 117.7 to 120.4 | 0.1 | 0.3 | 0.7 | 1.5 | 1.8 | 0.7 |
| 120.4 to 123.0 | 0.2 | 0.9 | 2.1 | 4.2 | 6.0 | 1.8 |
| 123.0 to 125.6 | 0.0 | 0.1 | 0.1 | 0.2 | 0.3 | 0.1 |
| 125.6 to 128.2 | 0.1 | 0.5 | 1.1 | 2.5 | 3.6 | 1.2 |
| 128.2 to 130.8 | 0.0 | 0.0 | 0.0 | 0.0 | 0.0 | 0.0 |

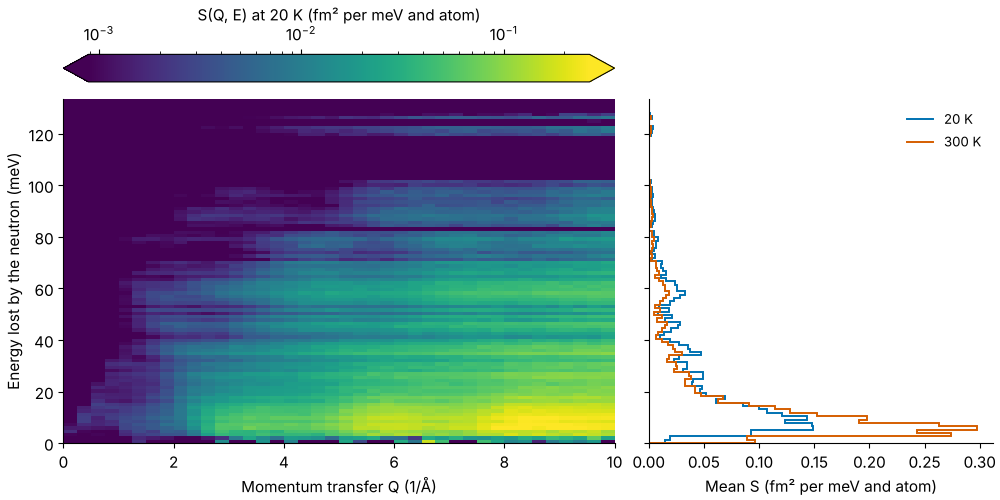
The coherent one-phonon scattering by a powder of S18 at 20 K (left, on a logarithmic scale), and its mean over Q from 2 to 10 1/Å at two temperatures (right). The speckle comes from sampling 100 vectors in each shell of Q.

These are the peaks of the mean spectrum at 20 K. A peak is a bin, 1.31 meV wide, that stands over three combined standard errors above the dip between it and any higher one. The search starts after the first bin that lies wholly above 0.1 THz, and at most the ten highest are listed.

| Energy (meV) | THz | S (fm² per meV and atom) | Standard error of S over ten batches of directions |
| --- | --- | --- | --- |
| 5.9 | 1.42 | 0.1491 | ±0.0027 |
| 9.8 | 2.37 | 0.1432 | ±0.0011 |
| 17.7 | 4.27 | 0.0689 | ±0.0008 |
| 25.5 | 6.17 | 0.0495 | ±0.0006 |
| 29.4 | 7.12 | 0.0349 | ±0.0007 |
| 34.7 | 8.38 | 0.0476 | ±0.0003 |
| 46.4 | 11.23 | 0.0281 | ±0.0004 |
| 49.1 | 11.86 | 0.0210 | ±0.0002 |
| 51.7 | 12.49 | 0.0182 | ±0.0003 |
| 58.2 | 14.08 | 0.0326 | ±0.0004 |

### Limits

As a test, six supercells were drawn from the harmonic phonons' own distribution of displacements, with zero-point motion. This is the rms force that the harmonic constants miss in them, as a share of the whole, at the first of 100, 300 and 600 K where it passes 40%. The test's supercell is smaller than the phonons', and has harmonic constants of its own. A large share need not shift an element's mean frequency much.

| T (K) | All atoms of S18 | Li | O | F | Na | Si | K |
| --- | --- | --- | --- | --- | --- | --- | --- |
| 300 | 36% | 39% | 27% | 38% | 71% | 23% | 40% |
| 600 | 81% | 50% | 40% | 83% | 97% | 29% | 53% |

The bars cover the sampling alone. Incoherent scattering, absorption, scattering by several phonons and the modes' widths are left out, as is which Q and E an instrument can reach. In S18 81% of the rms force at 600 K isn't harmonic, so its values at that temperature and above are rough. For Na in S18 71% of the rms force isn't harmonic at 300 K, so that element's motion is rough from there. No separate long-range electric term is added to the phonons, so the splitting of longitudinal from transverse optical modes is missing at Γ and rough near it.

## Powder patterns and thermal motion of polymorph S18

DFT here is VASP in r²SCAN+rVV10.

The phonons here are calculated in the learned interatomic potential that was used for the structure search.

A powder pattern is how a laboratory would recognise the phase. The lines' places follow from the cell by Bragg's law, λ = 2d sin θ, and their strengths from the structure factor F = Σ f·exp(−2π² g·U·g)·exp(2πi g·r), summed over the atoms. Here g is the reciprocal vector of length 1/d, r an atom's place, U its tensor of mean square displacements, and f its scattering strength. For X-rays f starts at the atomic number and falls with sin θ/λ, and for neutrons it's a fixed length, which doesn't grow with the atomic number. Both come from standard tables for neutral, natural atoms. The wavelength is set to λ = 1.5406 Å (copper Kα₁) throughout.

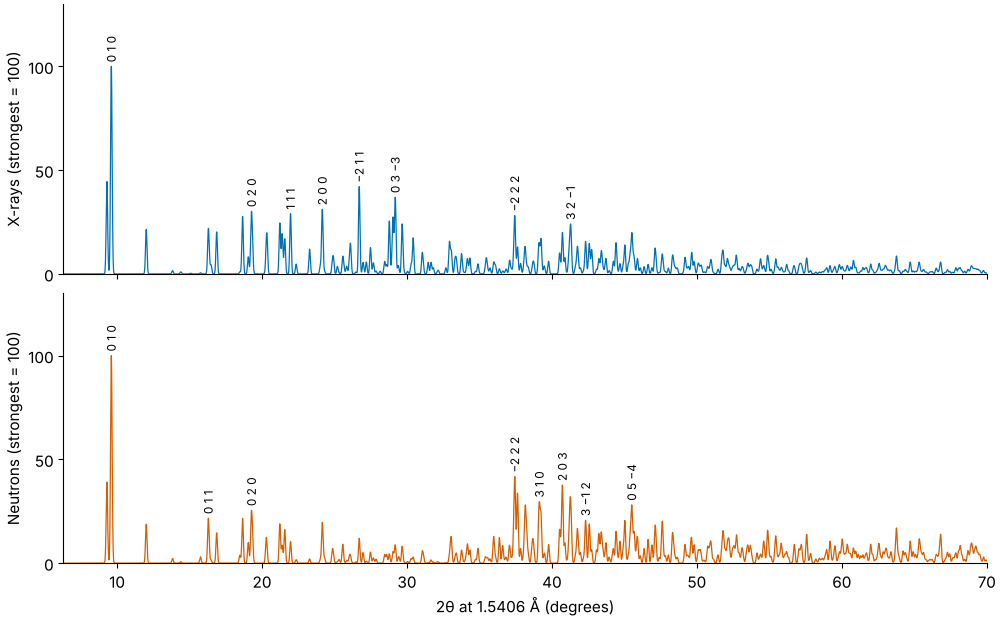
The calculated powder pattern of S18, for X-rays (top) and neutrons (bottom). Lines are given a full width of 0.12°, and some strong peaks are labelled, in the conventional cell of S18, by the reflection that adds the most at their top.

### Polymorph S18

DFT's static cell, in P1, has a = 7.428, b = 10.403 and c = 10.840 Å, with α = 118.1°, β = 97.9° and γ = 92.6°. The thermal strain comes from the learned potential's phonons in twelve strained cells. To first order it is the elastic compliance times Σ E·γ/V, where E is a mode's energy with its zero-point part, γ its Grüneisen tensor and V the volume. At 300 K that gives 0.85%, 1.08% and 0.88% along a, b and c. The cell then has a = 7.491, b = 10.516 and c = 10.935 Å, with α = 118.0°, β = 97.7° and γ = 92.8°, which is 3.0% larger in volume. The fractional coordinates are left as DFT's.

#### Thermal motion

An atom of mass m has U = Σ E·e·e*/(m·ω²), averaged over the mesh's wave vectors and summed over the branches, where E is a mode's energy with its zero-point part and e the atom's part of its eigenvector. These come from the learned potential's harmonic phonons, on a mesh of 8×6×6. A finite mesh misses a little of the longest waves' motion. At 300 K the distinct sites have the following, in Å², with B = 8π²U for the mean.

| Element and Wyckoff letter | x | y | z | Least U | Middle | Greatest | Mean U | B |
| --- | --- | --- | --- | --- | --- | --- | --- | --- |
| Li a | 0.0939 | 0.7545 | 0.1065 | 0.0143 | 0.0158 | 0.0290 | 0.0197 | 1.56 |
| Li a | 0.1357 | 0.9360 | 0.9677 | 0.0144 | 0.0177 | 0.0345 | 0.0222 | 1.75 |
| Li a | 0.7905 | 0.0955 | 0.3484 | 0.0132 | 0.0165 | 0.0271 | 0.0189 | 1.49 |
| Li a | 0.9729 | 0.0993 | 0.8806 | 0.0137 | 0.0154 | 0.0210 | 0.0167 | 1.32 |
| Li a | 0.3833 | 0.0096 | 0.1945 | 0.0136 | 0.0161 | 0.0232 | 0.0176 | 1.39 |
| Li a | 0.3589 | 0.1428 | 0.0014 | 0.0145 | 0.0197 | 0.0200 | 0.0180 | 1.42 |
| Li a | 0.7364 | 0.0695 | 0.0797 | 0.0145 | 0.0181 | 0.0188 | 0.0171 | 1.35 |
| Li a | 0.1256 | 0.8703 | 0.6468 | 0.0130 | 0.0201 | 0.0242 | 0.0191 | 1.51 |
| O a | 0.0272 | 0.5402 | 0.0042 | 0.0092 | 0.0126 | 0.0465 | 0.0228 | 1.80 |
| O a | 0.9123 | 0.0289 | 0.4735 | 0.0089 | 0.0121 | 0.0205 | 0.0138 | 1.09 |
| O a | 0.9807 | 0.4963 | 0.4415 | 0.0092 | 0.0113 | 0.0162 | 0.0122 | 0.97 |
| F a | 0.3647 | 0.6519 | 0.7013 | 0.0096 | 0.0192 | 0.0280 | 0.0189 | 1.49 |
| F a | 0.3574 | 0.3434 | 0.0581 | 0.0089 | 0.0249 | 0.0458 | 0.0265 | 2.10 |
| F a | 0.5999 | 0.8916 | 0.5993 | 0.0099 | 0.0185 | 0.0368 | 0.0217 | 1.72 |
| F a | 0.3101 | 0.9873 | 0.3431 | 0.0102 | 0.0175 | 0.0348 | 0.0208 | 1.64 |
| F a | 0.5806 | 0.5621 | 0.8863 | 0.0105 | 0.0285 | 0.0426 | 0.0272 | 2.15 |
| F a | 0.5570 | 0.3094 | 0.3245 | 0.0099 | 0.0188 | 0.0282 | 0.0190 | 1.50 |
| F a | 0.7446 | 0.5760 | 0.0996 | 0.0130 | 0.0190 | 0.0310 | 0.0210 | 1.66 |
| F a | 0.2103 | 0.1807 | 0.5423 | 0.0102 | 0.0198 | 0.0280 | 0.0193 | 1.52 |
| F a | 0.6467 | 0.8294 | 0.3679 | 0.0102 | 0.0236 | 0.0376 | 0.0238 | 1.88 |
| F a | 0.2062 | 0.3546 | 0.8585 | 0.0110 | 0.0296 | 0.0307 | 0.0238 | 1.88 |
| F a | 0.3022 | 0.4640 | 0.4620 | 0.0092 | 0.0186 | 0.0247 | 0.0175 | 1.38 |
| F a | 0.6990 | 0.5049 | 0.3017 | 0.0093 | 0.0183 | 0.0213 | 0.0163 | 1.29 |
| F a | 0.3543 | 0.5792 | 0.0748 | 0.0117 | 0.0182 | 0.0257 | 0.0186 | 1.47 |
| F a | 0.7319 | 0.3590 | 0.8741 | 0.0110 | 0.0267 | 0.0319 | 0.0232 | 1.83 |
| F a | 0.6234 | 0.0884 | 0.5406 | 0.0102 | 0.0156 | 0.0332 | 0.0197 | 1.55 |
| F a | 0.6849 | 0.5331 | 0.5309 | 0.0100 | 0.0154 | 0.0234 | 0.0163 | 1.29 |
| F a | 0.2204 | 0.7008 | 0.5199 | 0.0090 | 0.0152 | 0.0178 | 0.0140 | 1.10 |
| F a | 0.2092 | 0.9456 | 0.5254 | 0.0101 | 0.0165 | 0.0212 | 0.0159 | 1.26 |
| F a | 0.2585 | 0.1082 | 0.1216 | 0.0122 | 0.0142 | 0.0167 | 0.0143 | 1.13 |
| F a | 0.2625 | 0.8211 | 0.0357 | 0.0111 | 0.0152 | 0.0239 | 0.0167 | 1.32 |
| F a | 0.5841 | 0.1171 | 0.9640 | 0.0129 | 0.0168 | 0.0185 | 0.0161 | 1.27 |
| F a | 0.9053 | 0.9915 | 0.9632 | 0.0134 | 0.0148 | 0.0176 | 0.0153 | 1.21 |
| F a | 0.1910 | 0.0151 | 0.8349 | 0.0111 | 0.0159 | 0.0194 | 0.0155 | 1.22 |
| F a | 0.6284 | 0.9948 | 0.1826 | 0.0122 | 0.0130 | 0.0164 | 0.0139 | 1.10 |
| F a | 0.8881 | 0.8279 | 0.5393 | 0.0094 | 0.0155 | 0.0269 | 0.0173 | 1.36 |
| F a | 0.0304 | 0.3004 | 0.0104 | 0.0096 | 0.0306 | 0.0332 | 0.0245 | 1.93 |
| F a | 0.8499 | 0.7274 | 0.0027 | 0.0106 | 0.0195 | 0.0282 | 0.0194 | 1.53 |
| F a | 0.0318 | 0.0728 | 0.3015 | 0.0100 | 0.0162 | 0.0370 | 0.0210 | 1.66 |
| F a | 0.1399 | 0.4573 | 0.6398 | 0.0090 | 0.0148 | 0.0265 | 0.0168 | 1.32 |
| F a | 0.8292 | 0.2738 | 0.2316 | 0.0095 | 0.0165 | 0.0200 | 0.0153 | 1.21 |
| F a | 0.0387 | 0.8287 | 0.2854 | 0.0102 | 0.0216 | 0.0308 | 0.0208 | 1.65 |
| F a | 0.8589 | 0.0778 | 0.7093 | 0.0092 | 0.0218 | 0.0419 | 0.0243 | 1.92 |
| F a | 0.8449 | 0.5041 | 0.7780 | 0.0118 | 0.0318 | 0.0348 | 0.0261 | 2.06 |
| F a | 0.8135 | 0.3004 | 0.4698 | 0.0096 | 0.0155 | 0.0211 | 0.0154 | 1.22 |
| F a | 0.0575 | 0.7023 | 0.6960 | 0.0111 | 0.0170 | 0.0210 | 0.0164 | 1.29 |
| F a | 0.1828 | 0.5168 | 0.2142 | 0.0108 | 0.0252 | 0.0465 | 0.0275 | 2.17 |
| Na a | 0.4686 | 0.6444 | 0.4053 | 0.0173 | 0.0389 | 0.0646 | 0.0402 | 3.18 |
| Na a | 0.1372 | 0.2979 | 0.2560 | 0.0140 | 0.0222 | 0.0651 | 0.0338 | 2.67 |
| Na a | 0.6783 | 0.3508 | 0.0733 | 0.0127 | 0.0159 | 0.0562 | 0.0283 | 2.23 |
| Na a | 0.5819 | 0.7646 | 0.1364 | 0.0135 | 0.0233 | 0.0370 | 0.0246 | 1.94 |
| Na a | 0.2712 | 0.5939 | 0.8664 | 0.0116 | 0.0209 | 0.0271 | 0.0199 | 1.57 |
| Na a | 0.9608 | 0.6493 | 0.3317 | 0.0150 | 0.0210 | 0.0238 | 0.0199 | 1.57 |
| Na a | 0.9720 | 0.2827 | 0.6627 | 0.0143 | 0.0168 | 0.0200 | 0.0170 | 1.34 |
| Si a | 0.1652 | 0.5730 | 0.5726 | 0.0084 | 0.0091 | 0.0108 | 0.0095 | 0.75 |
| Si a | 0.7674 | 0.4082 | 0.3902 | 0.0085 | 0.0098 | 0.0102 | 0.0095 | 0.75 |
| Si a | 0.7580 | 0.9582 | 0.5340 | 0.0085 | 0.0100 | 0.0103 | 0.0096 | 0.76 |
| Si a | 0.1853 | 0.4422 | 0.0354 | 0.0078 | 0.0105 | 0.0140 | 0.0108 | 0.85 |
| Si a | 0.8050 | 0.5406 | 0.9399 | 0.0103 | 0.0113 | 0.0156 | 0.0124 | 0.98 |
| Si a | 0.1156 | 0.0082 | 0.4150 | 0.0083 | 0.0107 | 0.0114 | 0.0102 | 0.80 |
| K a | 0.5057 | 0.3539 | 0.5914 | 0.0131 | 0.0170 | 0.0317 | 0.0206 | 1.63 |
| K a | 0.7131 | 0.7599 | 0.7676 | 0.0127 | 0.0248 | 0.0291 | 0.0222 | 1.75 |
| K a | 0.4433 | 0.1355 | 0.7439 | 0.0133 | 0.0172 | 0.0292 | 0.0199 | 1.57 |

| T (K) | Mean U of Li | Mean U of O | Mean U of F | Mean U of Na | Mean U of Si | Mean U of K |
| --- | --- | --- | --- | --- | --- | --- |
| 0 | 0.0073 | 0.0036 | 0.0044 | 0.0055 | 0.0021 | 0.0040 |
| 100 | 0.0096 | 0.0067 | 0.0079 | 0.0101 | 0.0041 | 0.0078 |
| 200 | 0.0138 | 0.0114 | 0.0135 | 0.0180 | 0.0072 | 0.0142 |
| 300 | 0.0187 | 0.0163 | 0.0194 | 0.0262 | 0.0103 | 0.0209 |
| 400 | 0.0239 | 0.0213 | 0.0255 | 0.0347 | 0.0135 | 0.0277 |
| 600 | 0.0347 | 0.0315 | 0.0379 | 0.0516 | 0.0200 | 0.0413 |
| 900 | 0.0512 | 0.0469 | 0.0566 | 0.0772 | 0.0298 | 0.0618 |

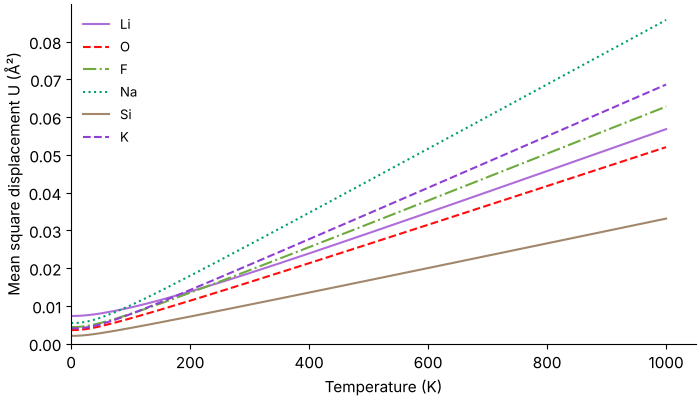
The harmonic mean square displacement along one direction in S18, averaged over directions and over each element's atoms. What remains at 0 K is zero-point motion.

#### The strongest X-ray line, worked through

For 0 1 0, d = 9.2109 Å, so 2θ = 9.59° and sin θ/λ = 0.0543 per Å. Each element's sum is over its atoms in the calculated cell of 63, and holds their phases and thermal factors.

| Element | f (electrons) | Sum, real part | Imaginary part |
| --- | --- | --- | --- |
| Li | 2.66 | 5.775 | 0.294 |
| O | 7.76 | −0.982 | −0.046 |
| F | 8.78 | −0.713 | 0.375 |
| Na | 10.51 | −3.023 | −0.404 |
| Si | 13.34 | −1.669 | −0.002 |
| K | 18.09 | 0.113 | 0.543 |

Adding f times each sum gives |F| = 51.3 electrons. The line's strength is |F|² times the number of equivalent reflections, 2, times the Lorentz and polarisation factor (1 + cos²2θ)/(sin²θ·cos θ) = 283.0. Neutrons have the same form without the factor 1 + cos²2θ.

#### Lines

From 2θ = 3.1° to 70°, 501 distinct reflections reach 1% of the strongest for X-rays or for neutrons. These are the 150 strongest. Reflections that overlap are listed apart.

| h k l | d (Å) | 2θ (°) | Equivalents | X-ray F (electrons) | X-ray strength (strongest = 100) | Neutron F (fm) | Neutron strength (strongest = 100) |
| --- | --- | --- | --- | --- | --- | --- | --- |
| 0 0 1 | 9.5034 | 9.30 | 2 | 37.2 | 56.0 | 26.1 | 49.7 |
| 0 1 0 | 9.2109 | 9.59 | 2 | 51.3 | 100.0 | 38.2 | 100.0 |
| 0 1 −1 | 9.1743 | 9.63 | 2 | 29.3 | 32.3 | 22.5 | 34.3 |
| 1 0 0 | 7.3620 | 12.01 | 2 | 33.4 | 27.0 | 23.4 | 24.0 |
| 0 1 1 | 5.4363 | 16.29 | 2 | 43.3 | 24.3 | 32.8 | 25.9 |
| 0 2 −1 | 5.2513 | 16.87 | 2 | 45.9 | 25.4 | 28.8 | 18.6 |
| 0 0 2 | 4.7517 | 18.66 | 2 | 59.6 | 34.9 | 38.6 | 27.5 |
| 1 1 −2 | 4.6550 | 19.05 | 2 | 33.2 | 10.3 | 26.7 | 12.6 |
| 0 2 0 | 4.6055 | 19.26 | 2 | 58.4 | 31.4 | 38.8 | 26.0 |
| 0 2 −2 | 4.5872 | 19.33 | 2 | 42.9 | 16.8 | 30.4 | 15.9 |
| 1 −2 1 | 4.3746 | 20.28 | 2 | 33.0 | 9.0 | 28.8 | 12.9 |
| 1 0 −2 | 4.3627 | 20.34 | 2 | 48.4 | 19.2 | 17.4 | 4.7 |
| 1 2 −1 | 4.1822 | 21.23 | 2 | 64.0 | 30.8 | 41.0 | 24.1 |
| 1 −2 0 | 4.1509 | 21.39 | 2 | 57.1 | 24.1 | 27.7 | 10.8 |
| 1 −1 2 | 4.1172 | 21.57 | 2 | 54.1 | 21.3 | 38.5 | 20.6 |
| 1 1 1 | 4.0433 | 21.97 | 2 | 72.1 | 36.4 | 31.4 | 13.2 |
| 1 2 −2 | 3.9736 | 22.36 | 2 | 29.7 | 6.0 | 12.8 | 2.1 |
| 1 −2 2 | 3.8176 | 23.28 | 2 | 49.2 | 15.0 | 14.6 | 2.6 |
| 2 0 0 | 3.6810 | 24.16 | 2 | 82.3 | 38.9 | 47.3 | 24.9 |
| 2 −1 0 | 3.5799 | 24.85 | 2 | 26.3 | 3.7 | 26.3 | 7.3 |
| 0 1 −3 | 3.5691 | 24.93 | 2 | 39.2 | 8.3 | 19.1 | 3.8 |
| −1 1 2 | 3.4815 | 25.57 | 2 | 43.9 | 9.8 | 33.9 | 11.5 |
| 1 1 −3 | 3.4213 | 26.02 | 2 | 37.3 | 6.8 | 19.6 | 3.7 |
| −1 2 1 | 3.4106 | 26.11 | 2 | 58.1 | 16.5 | 20.0 | 3.8 |
| −2 1 1 | 3.3356 | 26.70 | 2 | 106.6 | 52.8 | 40.8 | 15.3 |
| 1 2 −3 | 3.3034 | 26.97 | 2 | 39.2 | 7.0 | 26.8 | 6.5 |
| 2 1 0 | 3.2765 | 27.19 | 2 | 40.3 | 7.2 | 11.5 | 1.2 |
| 2 0 1 | 3.2431 | 27.48 | 2 | 44.9 | 8.8 | 18.3 | 2.9 |
| 2 1 −2 | 3.2431 | 27.48 | 2 | 40.3 | 7.1 | 21.1 | 3.9 |
| 1 −3 1 | 3.2203 | 27.68 | 2 | 39.6 | 6.8 | 19.4 | 3.2 |
| 1 −3 2 | 3.1340 | 28.46 | 2 | 42.9 | 7.5 | 25.3 | 5.2 |
| 1 3 −2 | 3.0995 | 28.78 | 2 | 89.9 | 32.1 | 26.7 | 5.7 |
| 2 −2 0 | 3.0739 | 29.02 | 2 | 84.5 | 27.8 | 24.6 | 4.7 |
| 0 3 0 | 3.0703 | 29.06 | 2 | 43.1 | 7.2 | 18.2 | 2.6 |
| 0 3 −3 | 3.0581 | 29.18 | 2 | 79.9 | 24.6 | 30.9 | 7.4 |
| 1 −2 3 | 3.0554 | 29.21 | 2 | 77.5 | 23.1 | 23.0 | 4.1 |
| 1 1 2 | 3.0088 | 29.67 | 2 | 90.1 | 30.2 | 37.0 | 10.3 |
| 2 2 −1 | 2.9491 | 30.28 | 2 | 40.7 | 5.9 | 19.6 | 2.8 |
| 2 2 −2 | 2.9356 | 30.43 | 2 | 78.6 | 21.8 | 22.8 | 3.7 |
| 2 −1 2 | 2.8776 | 31.05 | 2 | 60.7 | 12.4 | 31.0 | 6.6 |
| −2 1 2 | 2.8412 | 31.46 | 2 | 46.6 | 7.1 | 6.4 | 0.3 |
| 2 1 1 | 2.8239 | 31.66 | 2 | 46.5 | 7.0 | 17.2 | 2.0 |
| 0 2 2 | 2.7181 | 32.93 | 2 | 78.0 | 18.0 | 24.8 | 3.8 |
| 2 2 0 | 2.7110 | 33.02 | 2 | 32.8 | 3.2 | 30.5 | 5.7 |
| 0 2 −4 | 2.7069 | 33.07 | 2 | 60.9 | 10.9 | 40.5 | 10.1 |
| 2 0 2 | 2.6871 | 33.32 | 2 | 53.9 | 8.4 | 23.5 | 3.3 |
| 2 2 −3 | 2.6798 | 33.41 | 2 | 52.4 | 7.9 | 30.1 | 5.4 |
| 1 2 −4 | 2.6529 | 33.76 | 2 | 65.5 | 12.1 | 36.2 | 7.8 |
| 2 −3 1 | 2.6212 | 34.18 | 2 | 52.9 | 7.7 | 41.1 | 9.8 |
| 1 1 −4 | 2.6094 | 34.34 | 2 | 59.5 | 9.6 | 37.3 | 8.0 |
| 0 3 −4 | 2.5692 | 34.89 | 2 | 47.8 | 6.0 | 40.0 | 8.9 |
| 0 4 −3 | 2.5278 | 35.48 | 2 | 54.5 | 7.5 | 17.4 | 1.6 |
| 2 3 −2 | 2.4955 | 35.96 | 2 | 31.1 | 2.4 | 41.2 | 9.0 |
| 1 3 −4 | 2.4931 | 35.99 | 2 | 45.0 | 5.0 | 39.9 | 8.3 |
| 1 −4 1 | 2.4680 | 36.37 | 2 | 36.1 | 3.1 | 55.1 | 15.7 |
| 3 0 0 | 2.4540 | 36.59 | 2 | 21.5 | 1.1 | 41.3 | 8.7 |
| 2 −2 3 | 2.4238 | 37.06 | 2 | 36.4 | 3.0 | 41.1 | 8.4 |
| 2 3 −3 | 2.4056 | 37.35 | 2 | 45.5 | 4.7 | 50.4 | 12.5 |
| −3 1 1 | 2.4025 | 37.40 | 2 | 64.0 | 9.2 | 37.2 | 6.8 |
| −2 2 2 | 2.3999 | 37.44 | 2 | 108.6 | 26.5 | 95.2 | 44.3 |
| 1 −4 3 | 2.3895 | 37.61 | 2 | 31.5 | 2.2 | 35.6 | 6.2 |
| 1 0 −4 | 2.3890 | 37.62 | 2 | 58.1 | 7.5 | 69.4 | 23.4 |
| 2 −1 3 | 2.3881 | 37.64 | 2 | 54.8 | 6.6 | 51.5 | 12.9 |
| 0 0 4 | 2.3758 | 37.84 | 2 | 53.7 | 6.3 | 43.4 | 9.0 |
| 1 −1 4 | 2.3563 | 38.16 | 2 | 54.3 | 6.3 | 65.2 | 20.1 |
| 3 1 −2 | 2.3511 | 38.25 | 2 | 43.0 | 4.0 | 60.4 | 17.2 |
| 1 4 −1 | 2.3299 | 38.61 | 2 | 15.5 | 0.5 | 40.4 | 7.6 |
| 1 3 1 | 2.3251 | 38.70 | 2 | 42.9 | 3.8 | 46.3 | 9.9 |
| 0 4 0 | 2.3027 | 39.09 | 2 | 81.2 | 13.5 | 64.3 | 18.7 |
| 3 1 0 | 2.2991 | 39.15 | 2 | 61.7 | 7.7 | 72.2 | 23.5 |
| 0 4 −4 | 2.2936 | 39.25 | 2 | 98.7 | 19.7 | 76.6 | 26.3 |
| 3 −2 1 | 2.2649 | 39.77 | 2 | 62.5 | 7.7 | 51.1 | 11.5 |
| −3 1 2 | 2.2242 | 40.53 | 2 | 80.9 | 12.3 | 67.2 | 19.1 |
| 1 4 −4 | 2.2180 | 40.64 | 2 | 35.5 | 2.4 | 46.0 | 8.9 |
| 2 0 3 | 2.2137 | 40.73 | 2 | 114.6 | 24.4 | 103.8 | 45.3 |
| 3 2 −2 | 2.2051 | 40.89 | 2 | 72.5 | 9.7 | 53.9 | 12.1 |
| 2 −4 2 | 2.1873 | 41.24 | 2 | 82.0 | 12.2 | 76.6 | 24.1 |
| 2 −4 1 | 2.1847 | 41.29 | 2 | 71.0 | 9.1 | 44.8 | 8.2 |
| 3 2 −1 | 2.1838 | 41.31 | 2 | 82.7 | 12.3 | 59.0 | 14.3 |
| 1 −4 4 | 2.1626 | 41.73 | 2 | 73.9 | 9.6 | 56.5 | 12.8 |
| 0 2 −5 | 2.1608 | 41.77 | 2 | 58.2 | 6.0 | 41.7 | 7.0 |
| 1 2 −5 | 2.1582 | 41.82 | 2 | 53.2 | 5.0 | 39.4 | 6.2 |
| 3 −1 2 | 2.1347 | 42.30 | 2 | 81.1 | 11.2 | 61.1 | 14.7 |
| 3 0 −3 | 2.1330 | 42.34 | 2 | 75.5 | 9.7 | 58.6 | 13.5 |
| 1 4 0 | 2.1216 | 42.58 | 2 | 100.4 | 17.0 | 76.9 | 23.0 |
| 3 2 −3 | 2.1140 | 42.74 | 2 | 94.0 | 14.7 | 45.8 | 8.1 |
| −1 1 4 | 2.0983 | 43.07 | 2 | 40.7 | 2.7 | 45.3 | 7.8 |
| 2 4 −2 | 2.0911 | 43.23 | 2 | 73.6 | 8.8 | 68.1 | 17.5 |
| 1 1 −5 | 2.0832 | 43.40 | 2 | 63.9 | 6.6 | 55.7 | 11.7 |
| 2 −4 3 | 2.0821 | 43.43 | 2 | 63.1 | 6.4 | 33.9 | 4.3 |
| 3 −3 1 | 2.0781 | 43.51 | 2 | 42.9 | 3.0 | 42.8 | 6.9 |
| 0 1 −5 | 2.0685 | 43.73 | 2 | 75.0 | 8.9 | 57.1 | 12.1 |
| 1 −5 2 | 2.0458 | 44.24 | 2 | 70.2 | 7.6 | 46.7 | 7.9 |
| −2 2 3 | 2.0381 | 44.41 | 2 | 102.8 | 16.2 | 64.2 | 14.9 |
| 0 4 1 | 2.0262 | 44.69 | 2 | 62.6 | 5.9 | 58.5 | 12.2 |
| 0 4 −5 | 2.0169 | 44.91 | 2 | 53.3 | 4.2 | 47.8 | 8.1 |
| 3 −3 2 | 2.0115 | 45.03 | 2 | 101.0 | 15.2 | 79.1 | 22.0 |
| 0 5 −1 | 1.9966 | 45.39 | 2 | 77.0 | 8.6 | 56.2 | 11.0 |
| 1 5 −3 | 1.9933 | 45.47 | 2 | 51.7 | 3.9 | 54.2 | 10.2 |
| 0 5 −4 | 1.9910 | 45.52 | 2 | 98.4 | 14.0 | 76.6 | 20.3 |
| 2 4 −4 | 1.9868 | 45.62 | 2 | 61.7 | 5.5 | 41.2 | 5.8 |
| 3 3 −2 | 1.9843 | 45.68 | 2 | 46.2 | 3.1 | 47.8 | 7.9 |
| 1 −5 1 | 1.9784 | 45.83 | 2 | 30.4 | 1.3 | 44.8 | 6.8 |
| 1 3 2 | 1.9755 | 45.90 | 2 | 68.1 | 6.6 | 49.7 | 8.4 |
| 3 3 −3 | 1.9570 | 46.36 | 2 | 54.6 | 4.1 | 50.8 | 8.6 |
| 3 2 −4 | 1.9462 | 46.63 | 2 | 45.1 | 2.8 | 55.1 | 10.1 |
| −3 3 1 | 1.9359 | 46.89 | 2 | 52.8 | 3.8 | 58.3 | 11.2 |
| 3 3 −1 | 1.9281 | 47.10 | 2 | 78.4 | 8.3 | 60.5 | 11.9 |
| 1 0 −5 | 1.9254 | 47.17 | 2 | 65.3 | 5.7 | 58.2 | 11.0 |
| 2 −4 4 | 1.9088 | 47.60 | 2 | 47.1 | 2.9 | 44.6 | 6.4 |
| 1 −4 5 | 1.9081 | 47.62 | 2 | 76.3 | 7.6 | 71.9 | 16.5 |
| 1 4 1 | 1.8823 | 48.31 | 2 | 84.4 | 9.0 | 69.1 | 14.9 |
| 1 5 −1 | 1.8795 | 48.39 | 2 | 63.8 | 5.1 | 48.4 | 7.3 |
| 2 0 4 | 1.8513 | 49.17 | 2 | 77.4 | 7.3 | 56.7 | 9.7 |
| 0 5 −5 | 1.8349 | 49.65 | 2 | 87.3 | 9.1 | 38.1 | 4.3 |
| 2 −5 1 | 1.8348 | 49.65 | 2 | 50.5 | 3.0 | 45.4 | 6.1 |
| 2 4 −5 | 1.8292 | 49.81 | 2 | 71.2 | 6.0 | 59.1 | 10.4 |
| 4 1 −1 | 1.8203 | 50.07 | 2 | 62.8 | 4.6 | 44.4 | 5.8 |
| 4 1 −2 | 1.8147 | 50.23 | 2 | 48.1 | 2.7 | 47.9 | 6.7 |
| 1 2 −6 | 1.7977 | 50.74 | 2 | 52.8 | 3.2 | 47.1 | 6.4 |
| 3 0 3 | 1.7914 | 50.93 | 2 | 66.6 | 5.0 | 56.1 | 9.0 |
| 1 0 5 | 1.7657 | 51.73 | 2 | 74.0 | 5.9 | 37.2 | 3.8 |
| 4 −2 1 | 1.7633 | 51.81 | 2 | 99.0 | 10.6 | 72.5 | 14.6 |
| −2 3 3 | 1.7540 | 52.10 | 2 | 84.8 | 7.7 | 59.8 | 9.8 |
| 3 4 −2 | 1.7518 | 52.17 | 2 | 35.5 | 1.3 | 45.6 | 5.7 |
| 2 −5 4 | 1.7432 | 52.45 | 2 | 57.0 | 3.4 | 51.1 | 7.1 |
| 2 −5 0 | 1.7390 | 52.59 | 2 | 57.6 | 3.5 | 51.5 | 7.2 |
| 1 5 0 | 1.7355 | 52.70 | 2 | 74.1 | 5.7 | 49.2 | 6.5 |
| −1 1 5 | 1.7338 | 52.75 | 2 | 58.2 | 3.5 | 61.2 | 10.1 |
| 0 6 −2 | 1.7229 | 53.11 | 2 | 47.8 | 2.3 | 47.8 | 6.1 |
| 0 1 5 | 1.7063 | 53.67 | 2 | 60.0 | 3.6 | 53.6 | 7.5 |
| 4 −3 1 | 1.6796 | 54.60 | 2 | 63.3 | 3.8 | 59.5 | 9.0 |
| 1 −4 6 | 1.6721 | 54.86 | 2 | 78.3 | 5.8 | 57.9 | 8.5 |
| 2 4 1 | 1.6718 | 54.87 | 2 | 47.6 | 2.1 | 52.4 | 7.0 |
| 3 −5 2 | 1.6459 | 55.81 | 2 | 49.8 | 2.3 | 60.2 | 8.9 |
| 4 1 −4 | 1.6357 | 56.19 | 2 | 79.8 | 5.7 | 51.4 | 6.5 |
| 4 2 −4 | 1.6215 | 56.72 | 2 | 48.5 | 2.1 | 54.8 | 7.2 |
| 2 −5 5 | 1.6137 | 57.03 | 2 | 55.4 | 2.7 | 54.3 | 7.0 |
| 1 0 −6 | 1.6086 | 57.22 | 2 | 59.8 | 3.1 | 52.0 | 6.4 |
| −3 3 3 | 1.5999 | 57.56 | 2 | 63.9 | 3.5 | 67.4 | 10.7 |
| 2 0 −6 | 1.5594 | 59.20 | 2 | 40.5 | 1.3 | 56.7 | 7.2 |
| 3 3 −6 | 1.5517 | 59.53 | 2 | 63.1 | 3.1 | 55.1 | 6.8 |
| −3 1 5 | 1.5399 | 60.03 | 2 | 51.0 | 2.0 | 62.7 | 8.7 |
| 4 2 1 | 1.5321 | 60.37 | 2 | 52.6 | 2.1 | 55.9 | 6.8 |
| 3 3 2 | 1.4959 | 61.99 | 2 | 72.1 | 3.7 | 60.7 | 7.7 |
| 0 7 −5 | 1.4585 | 63.76 | 2 | 68.4 | 3.2 | 61.8 | 7.7 |
| 3 −6 1 | 1.4391 | 64.72 | 2 | 70.2 | 3.2 | 57.1 | 6.4 |
| 4 4 −1 | 1.4271 | 65.34 | 2 | 82.0 | 4.3 | 67.3 | 8.8 |
| 4 3 1 | 1.3988 | 66.83 | 2 | 66.7 | 2.7 | 60.2 | 6.8 |
| −2 4 4 | 1.3556 | 69.25 | 2 | 52.7 | 1.6 | 57.3 | 5.9 |

### Limits

As a test, six supercells were drawn from the harmonic phonons' own distribution of displacements, with zero-point motion. This is the rms force that the harmonic constants miss in them, as a share of the whole, at the first of 100, 300 and 600 K where it passes 40%. The test's supercell is smaller than the phonons', and has harmonic constants of its own. A large share need not shift an element's mean frequency much.

| T (K) | All atoms of S18 | Li | O | F | Na | Si | K |
| --- | --- | --- | --- | --- | --- | --- | --- |
| 300 | 36% | 39% | 27% | 38% | 71% | 23% | 40% |
| 600 | 81% | 50% | 40% | 83% | 97% | 29% | 53% |

Texture, absorption, anomalous scattering and diffuse scattering are left out. In S18 81% of the rms force at 600 K isn't harmonic, so its values at that temperature and above are rough. For Na in S18 71% of the rms force isn't harmonic at 300 K, so that element's motion is rough from there. No separate long-range electric term is added to the phonons, so the splitting of longitudinal from transverse optical modes is missing at Γ and rough near it.

## Local structure and the atoms' vibrations of polymorph S18

The phonons here are calculated in the learned interatomic potential that was used for the structure search.

Total scattering and X-ray absorption fine structure see distances between atoms, blurred by vibration. Neighbours tend to move together, so the blur is less than their separate motions would give. For two atoms joined by the unit vector d, the mean square relative displacement is σ² = d·U₁·d + d·U₂·d − 2⟨(d·u₁)(d·u₂)⟩, where U is an atom's own mean square displacement and the last term is summed over all the phonons with their phases.

### Polymorph S18

The phonons are the learned potential's, from a supercell of 3402 atoms and a mesh of 8×6×6 wave vectors. Distances are those of its static structure, with no thermal expansion.

#### Near contacts

Each row is a set of contacts that symmetry makes equal, in the first shell of its two elements. Two elements are listed if their shortest distance is within 1.25 times the larger of their nearest-neighbour distances. A shell ends at the widest gap in their distances that begins within 1.35 times the shortest. σ² is in Å². The last column is the share of the two atoms' separate motion at 300 K that their moving together removes.

| Pair | Length (Å) | In the primitive cell | σ² at 20 K | σ² at 100 K | σ² at 200 K | σ² at 300 K | σ² at 450 K | σ² at 600 K | Correlation |
| --- | --- | --- | --- | --- | --- | --- | --- | --- | --- |
| Li–O | 1.934 | 1 | 0.0071 | 0.0073 | 0.0083 | 0.0098 | 0.0127 | 0.0159 | 66% |
| Li–O | 1.962 | 1 | 0.0077 | 0.0080 | 0.0092 | 0.0111 | 0.0146 | 0.0185 | 61% |
| Li–F | 1.750 | 1 | 0.0054 | 0.0054 | 0.0057 | 0.0063 | 0.0077 | 0.0094 | 78% |
| Li–F | 1.770 | 1 | 0.0058 | 0.0059 | 0.0063 | 0.0071 | 0.0088 | 0.0108 | 79% |
| Li–F | 1.785 | 1 | 0.0060 | 0.0060 | 0.0064 | 0.0073 | 0.0091 | 0.0112 | 73% |
| Li–F | 1.811 | 1 | 0.0066 | 0.0067 | 0.0073 | 0.0084 | 0.0106 | 0.0132 | 72% |
| Li–F | 1.814 | 1 | 0.0064 | 0.0065 | 0.0071 | 0.0083 | 0.0105 | 0.0130 | 72% |
| Li–F | 1.819 | 1 | 0.0064 | 0.0066 | 0.0072 | 0.0083 | 0.0105 | 0.0131 | 69% |
| Li–F | 1.825 | 1 | 0.0068 | 0.0068 | 0.0075 | 0.0087 | 0.0111 | 0.0138 | 71% |
| Li–F | 1.828 | 1 | 0.0068 | 0.0070 | 0.0078 | 0.0092 | 0.0118 | 0.0148 | 71% |
| Li–F | 1.833 | 1 | 0.0073 | 0.0074 | 0.0082 | 0.0097 | 0.0125 | 0.0157 | 72% |
| Li–F | 1.834 | 1 | 0.0064 | 0.0066 | 0.0073 | 0.0086 | 0.0110 | 0.0137 | 71% |
| Li–F | 1.834 | 1 | 0.0065 | 0.0067 | 0.0074 | 0.0087 | 0.0111 | 0.0139 | 66% |
| Li–F | 1.851 | 1 | 0.0072 | 0.0074 | 0.0082 | 0.0097 | 0.0126 | 0.0158 | 69% |
| Li–F | 1.858 | 1 | 0.0071 | 0.0073 | 0.0083 | 0.0099 | 0.0129 | 0.0163 | 59% |
| Li–F | 1.860 | 1 | 0.0071 | 0.0074 | 0.0086 | 0.0103 | 0.0135 | 0.0171 | 66% |
| Li–F | 1.863 | 1 | 0.0073 | 0.0075 | 0.0084 | 0.0100 | 0.0130 | 0.0163 | 66% |
| Li–F | 1.877 | 1 | 0.0075 | 0.0078 | 0.0090 | 0.0108 | 0.0143 | 0.0181 | 71% |
| Li–F | 1.886 | 1 | 0.0081 | 0.0085 | 0.0100 | 0.0123 | 0.0164 | 0.0209 | 61% |
| Li–F | 1.887 | 1 | 0.0075 | 0.0077 | 0.0087 | 0.0105 | 0.0138 | 0.0174 | 65% |
| Li–F | 1.887 | 1 | 0.0084 | 0.0086 | 0.0098 | 0.0120 | 0.0159 | 0.0202 | 67% |
| Li–F | 1.890 | 1 | 0.0079 | 0.0084 | 0.0102 | 0.0126 | 0.0170 | 0.0217 | 63% |
| Li–F | 1.892 | 1 | 0.0076 | 0.0079 | 0.0091 | 0.0110 | 0.0146 | 0.0185 | 61% |
| Li–F | 1.892 | 1 | 0.0077 | 0.0079 | 0.0091 | 0.0110 | 0.0145 | 0.0183 | 62% |
| Li–F | 1.893 | 1 | 0.0078 | 0.0081 | 0.0094 | 0.0115 | 0.0153 | 0.0194 | 68% |
| Li–F | 1.910 | 1 | 0.0087 | 0.0091 | 0.0108 | 0.0134 | 0.0181 | 0.0231 | 67% |
| Li–F | 1.915 | 1 | 0.0079 | 0.0085 | 0.0102 | 0.0126 | 0.0169 | 0.0216 | 59% |
| Li–F | 1.920 | 1 | 0.0090 | 0.0094 | 0.0113 | 0.0142 | 0.0194 | 0.0248 | 68% |
| Li–F | 1.956 | 1 | 0.0102 | 0.0107 | 0.0132 | 0.0170 | 0.0234 | 0.0302 | 54% |
| Li–F | 2.012 | 1 | 0.0115 | 0.0129 | 0.0174 | 0.0232 | 0.0328 | 0.0427 | 36% |
| Li–F | 2.024 | 1 | 0.0102 | 0.0111 | 0.0142 | 0.0185 | 0.0257 | 0.0332 | 40% |
| Li–F | 2.066 | 1 | 0.0136 | 0.0157 | 0.0225 | 0.0308 | 0.0441 | 0.0578 | 33% |
| Li–F | 2.090 | 1 | 0.0136 | 0.0165 | 0.0240 | 0.0330 | 0.0474 | 0.0622 | 20% |
| K–Li | 2.933 | 1 | 0.0077 | 0.0089 | 0.0122 | 0.0161 | 0.0225 | 0.0292 | 45% |
| Na–O | 2.436 | 1 | 0.0070 | 0.0087 | 0.0129 | 0.0178 | 0.0255 | 0.0335 | 36% |
| Na–O | 2.480 | 1 | 0.0076 | 0.0100 | 0.0154 | 0.0216 | 0.0312 | 0.0411 | 33% |
| Na–O | 2.554 | 1 | 0.0082 | 0.0113 | 0.0179 | 0.0253 | 0.0368 | 0.0486 | 16% |
| Na–O | 2.833 | 1 | 0.0116 | 0.0221 | 0.0394 | 0.0576 | 0.0852 | 0.1131 | 2% |
| Si–O | 1.669 | 1 | 0.0019 | 0.0019 | 0.0020 | 0.0022 | 0.0025 | 0.0029 | 89% |
| Si–O | 1.676 | 1 | 0.0020 | 0.0020 | 0.0021 | 0.0022 | 0.0026 | 0.0030 | 88% |
| Si–O | 1.682 | 1 | 0.0020 | 0.0020 | 0.0021 | 0.0023 | 0.0026 | 0.0031 | 88% |
| Si–O | 1.689 | 1 | 0.0020 | 0.0020 | 0.0021 | 0.0023 | 0.0027 | 0.0032 | 87% |
| Si–O | 1.694 | 1 | 0.0021 | 0.0021 | 0.0022 | 0.0024 | 0.0028 | 0.0033 | 89% |
| Si–O | 1.700 | 1 | 0.0021 | 0.0021 | 0.0022 | 0.0024 | 0.0028 | 0.0033 | 88% |
| Na–F | 2.162 | 1 | 0.0050 | 0.0052 | 0.0065 | 0.0083 | 0.0114 | 0.0147 | 72% |
| Na–F | 2.172 | 1 | 0.0054 | 0.0057 | 0.0071 | 0.0092 | 0.0128 | 0.0166 | 71% |
| Na–F | 2.203 | 1 | 0.0053 | 0.0058 | 0.0077 | 0.0101 | 0.0141 | 0.0184 | 71% |
| Na–F | 2.212 | 1 | 0.0056 | 0.0060 | 0.0076 | 0.0100 | 0.0140 | 0.0181 | 64% |
| Na–F | 2.225 | 1 | 0.0057 | 0.0065 | 0.0088 | 0.0118 | 0.0167 | 0.0218 | 73% |
| Na–F | 2.228 | 1 | 0.0057 | 0.0063 | 0.0084 | 0.0112 | 0.0158 | 0.0205 | 72% |
| Na–F | 2.229 | 1 | 0.0055 | 0.0060 | 0.0079 | 0.0104 | 0.0146 | 0.0190 | 63% |
| Na–F | 2.236 | 1 | 0.0059 | 0.0065 | 0.0086 | 0.0115 | 0.0162 | 0.0211 | 60% |
| Na–F | 2.237 | 1 | 0.0061 | 0.0071 | 0.0103 | 0.0140 | 0.0200 | 0.0262 | 65% |
| Na–F | 2.245 | 1 | 0.0058 | 0.0067 | 0.0093 | 0.0125 | 0.0178 | 0.0232 | 66% |
| Na–F | 2.265 | 1 | 0.0061 | 0.0073 | 0.0105 | 0.0143 | 0.0205 | 0.0268 | 59% |
| Na–F | 2.265 | 1 | 0.0061 | 0.0068 | 0.0094 | 0.0127 | 0.0180 | 0.0235 | 67% |
| Na–F | 2.266 | 1 | 0.0065 | 0.0076 | 0.0110 | 0.0151 | 0.0216 | 0.0283 | 71% |
| Na–F | 2.283 | 1 | 0.0063 | 0.0076 | 0.0112 | 0.0155 | 0.0223 | 0.0292 | 48% |
| Na–F | 2.286 | 1 | 0.0064 | 0.0075 | 0.0106 | 0.0145 | 0.0207 | 0.0271 | 64% |
| Na–F | 2.308 | 1 | 0.0069 | 0.0083 | 0.0122 | 0.0169 | 0.0243 | 0.0319 | 56% |
| Na–F | 2.310 | 1 | 0.0068 | 0.0088 | 0.0137 | 0.0192 | 0.0279 | 0.0367 | 46% |
| Na–F | 2.318 | 1 | 0.0071 | 0.0087 | 0.0130 | 0.0181 | 0.0261 | 0.0343 | 58% |
| Na–F | 2.319 | 1 | 0.0080 | 0.0112 | 0.0180 | 0.0256 | 0.0373 | 0.0493 | 66% |
| Na–F | 2.321 | 1 | 0.0070 | 0.0084 | 0.0123 | 0.0169 | 0.0244 | 0.0320 | 56% |
| Na–F | 2.321 | 1 | 0.0072 | 0.0095 | 0.0147 | 0.0206 | 0.0299 | 0.0393 | 59% |
| Na–F | 2.325 | 1 | 0.0070 | 0.0090 | 0.0137 | 0.0190 | 0.0275 | 0.0362 | 53% |
| Na–F | 2.326 | 1 | 0.0068 | 0.0081 | 0.0118 | 0.0162 | 0.0232 | 0.0305 | 49% |
| Na–F | 2.329 | 1 | 0.0077 | 0.0107 | 0.0172 | 0.0243 | 0.0355 | 0.0468 | 36% |
| Na–F | 2.335 | 1 | 0.0070 | 0.0088 | 0.0131 | 0.0182 | 0.0263 | 0.0346 | 49% |
| Na–F | 2.337 | 1 | 0.0072 | 0.0092 | 0.0141 | 0.0197 | 0.0286 | 0.0376 | 45% |
| Na–F | 2.365 | 1 | 0.0075 | 0.0091 | 0.0137 | 0.0191 | 0.0276 | 0.0363 | 54% |
| Na–F | 2.369 | 1 | 0.0072 | 0.0094 | 0.0146 | 0.0205 | 0.0297 | 0.0391 | 32% |
| Na–F | 2.397 | 1 | 0.0082 | 0.0107 | 0.0167 | 0.0236 | 0.0343 | 0.0452 | 38% |
| Na–F | 2.416 | 1 | 0.0084 | 0.0107 | 0.0168 | 0.0237 | 0.0345 | 0.0454 | 41% |
| Na–F | 2.484 | 1 | 0.0102 | 0.0153 | 0.0258 | 0.0372 | 0.0547 | 0.0724 | 29% |
| Na–F | 2.490 | 1 | 0.0128 | 0.0227 | 0.0404 | 0.0591 | 0.0876 | 0.1164 | 29% |
| Na–F | 2.497 | 1 | 0.0110 | 0.0171 | 0.0293 | 0.0424 | 0.0626 | 0.0829 | 21% |
| Na–F | 2.519 | 1 | 0.0134 | 0.0248 | 0.0447 | 0.0656 | 0.0973 | 0.1292 | 23% |
| Na–F | 2.536 | 1 | 0.0119 | 0.0191 | 0.0333 | 0.0485 | 0.0716 | 0.0950 | 13% |
| Na–F | 2.542 | 1 | 0.0100 | 0.0149 | 0.0250 | 0.0359 | 0.0529 | 0.0700 | 13% |
| Na–F | 2.604 | 1 | 0.0106 | 0.0180 | 0.0313 | 0.0454 | 0.0671 | 0.0890 | −1% |
| Na–F | 2.619 | 1 | 0.0119 | 0.0221 | 0.0393 | 0.0574 | 0.0851 | 0.1130 | 1% |
| Na–F | 2.632 | 1 | 0.0152 | 0.0296 | 0.0542 | 0.0797 | 0.1186 | 0.1576 | −8% |
| Na–F | 2.655 | 1 | 0.0130 | 0.0236 | 0.0423 | 0.0619 | 0.0918 | 0.1219 | 2% |
| Na–F | 2.659 | 1 | 0.0177 | 0.0435 | 0.0822 | 0.1217 | 0.1815 | 0.2416 | −28% |
| Na–F | 2.726 | 1 | 0.0155 | 0.0345 | 0.0643 | 0.0950 | 0.1414 | 0.1880 | −19% |
| Na–F | 2.736 | 1 | 0.0141 | 0.0272 | 0.0495 | 0.0727 | 0.1080 | 0.1435 | 6% |
| Na–F | 2.797 | 1 | 0.0134 | 0.0242 | 0.0432 | 0.0632 | 0.0937 | 0.1245 | −18% |
| Si–F | 1.676 | 1 | 0.0021 | 0.0021 | 0.0022 | 0.0024 | 0.0028 | 0.0033 | 91% |
| Si–F | 1.680 | 1 | 0.0022 | 0.0022 | 0.0023 | 0.0025 | 0.0030 | 0.0036 | 87% |
| Si–F | 1.680 | 1 | 0.0022 | 0.0022 | 0.0023 | 0.0024 | 0.0029 | 0.0034 | 86% |
| Si–F | 1.681 | 1 | 0.0022 | 0.0022 | 0.0023 | 0.0025 | 0.0029 | 0.0035 | 87% |
| Si–F | 1.689 | 1 | 0.0022 | 0.0023 | 0.0023 | 0.0025 | 0.0030 | 0.0036 | 91% |
| Si–F | 1.689 | 1 | 0.0023 | 0.0023 | 0.0024 | 0.0026 | 0.0031 | 0.0037 | 87% |
| Si–F | 1.689 | 1 | 0.0023 | 0.0023 | 0.0023 | 0.0025 | 0.0030 | 0.0036 | 87% |
| Si–F | 1.696 | 1 | 0.0023 | 0.0023 | 0.0024 | 0.0026 | 0.0031 | 0.0037 | 89% |
| Si–F | 1.699 | 1 | 0.0023 | 0.0023 | 0.0024 | 0.0027 | 0.0032 | 0.0039 | 89% |
| Si–F | 1.700 | 1 | 0.0023 | 0.0023 | 0.0024 | 0.0026 | 0.0032 | 0.0038 | 87% |
| Si–F | 1.700 | 1 | 0.0023 | 0.0023 | 0.0024 | 0.0027 | 0.0032 | 0.0039 | 87% |
| Si–F | 1.700 | 1 | 0.0024 | 0.0024 | 0.0025 | 0.0028 | 0.0034 | 0.0041 | 87% |
| Si–F | 1.702 | 1 | 0.0023 | 0.0024 | 0.0025 | 0.0028 | 0.0034 | 0.0041 | 89% |
| Si–F | 1.703 | 1 | 0.0023 | 0.0024 | 0.0025 | 0.0027 | 0.0033 | 0.0040 | 87% |
| Si–F | 1.707 | 1 | 0.0023 | 0.0023 | 0.0024 | 0.0027 | 0.0032 | 0.0039 | 86% |
| Si–F | 1.708 | 1 | 0.0024 | 0.0024 | 0.0025 | 0.0028 | 0.0034 | 0.0042 | 86% |
| Si–F | 1.708 | 1 | 0.0024 | 0.0024 | 0.0025 | 0.0028 | 0.0034 | 0.0042 | 87% |
| Si–F | 1.710 | 1 | 0.0024 | 0.0024 | 0.0025 | 0.0028 | 0.0034 | 0.0041 | 89% |
| Si–F | 1.711 | 1 | 0.0024 | 0.0024 | 0.0025 | 0.0028 | 0.0034 | 0.0041 | 87% |
| Si–F | 1.716 | 1 | 0.0024 | 0.0024 | 0.0025 | 0.0028 | 0.0034 | 0.0041 | 86% |
| Si–F | 1.717 | 1 | 0.0024 | 0.0025 | 0.0026 | 0.0029 | 0.0036 | 0.0044 | 85% |
| Si–F | 1.717 | 1 | 0.0024 | 0.0025 | 0.0026 | 0.0029 | 0.0035 | 0.0043 | 90% |
| Si–F | 1.720 | 1 | 0.0024 | 0.0024 | 0.0025 | 0.0028 | 0.0034 | 0.0041 | 88% |
| Si–F | 1.721 | 1 | 0.0024 | 0.0024 | 0.0026 | 0.0029 | 0.0035 | 0.0042 | 84% |
| Si–F | 1.722 | 1 | 0.0024 | 0.0025 | 0.0026 | 0.0029 | 0.0035 | 0.0043 | 86% |
| Si–F | 1.727 | 1 | 0.0025 | 0.0025 | 0.0026 | 0.0029 | 0.0036 | 0.0043 | 85% |
| Si–F | 1.729 | 1 | 0.0025 | 0.0025 | 0.0026 | 0.0030 | 0.0036 | 0.0044 | 85% |
| Si–F | 1.736 | 1 | 0.0026 | 0.0026 | 0.0028 | 0.0031 | 0.0039 | 0.0048 | 85% |
| Si–F | 1.738 | 1 | 0.0026 | 0.0026 | 0.0028 | 0.0031 | 0.0039 | 0.0047 | 83% |
| Si–F | 1.755 | 1 | 0.0027 | 0.0028 | 0.0030 | 0.0034 | 0.0043 | 0.0053 | 82% |
| K–F | 2.505 | 1 | 0.0044 | 0.0052 | 0.0075 | 0.0102 | 0.0145 | 0.0190 | 61% |
| K–F | 2.543 | 1 | 0.0056 | 0.0062 | 0.0086 | 0.0117 | 0.0167 | 0.0218 | 61% |
| K–F | 2.572 | 1 | 0.0057 | 0.0066 | 0.0095 | 0.0130 | 0.0186 | 0.0245 | 54% |
| K–F | 2.586 | 1 | 0.0056 | 0.0068 | 0.0101 | 0.0139 | 0.0201 | 0.0264 | 56% |
| K–F | 2.602 | 1 | 0.0057 | 0.0070 | 0.0104 | 0.0145 | 0.0208 | 0.0274 | 58% |
| K–F | 2.604 | 1 | 0.0058 | 0.0070 | 0.0104 | 0.0144 | 0.0208 | 0.0274 | 59% |
| K–F | 2.607 | 1 | 0.0053 | 0.0066 | 0.0099 | 0.0137 | 0.0197 | 0.0259 | 52% |
| K–F | 2.622 | 1 | 0.0059 | 0.0072 | 0.0108 | 0.0151 | 0.0217 | 0.0286 | 50% |
| K–F | 2.664 | 1 | 0.0059 | 0.0081 | 0.0128 | 0.0181 | 0.0263 | 0.0347 | 43% |
| K–F | 2.699 | 1 | 0.0074 | 0.0101 | 0.0163 | 0.0233 | 0.0341 | 0.0451 | 53% |
| K–F | 2.744 | 1 | 0.0072 | 0.0104 | 0.0171 | 0.0245 | 0.0359 | 0.0475 | 42% |
| K–F | 2.750 | 1 | 0.0064 | 0.0092 | 0.0149 | 0.0213 | 0.0311 | 0.0411 | 29% |
| K–F | 2.756 | 1 | 0.0073 | 0.0100 | 0.0162 | 0.0231 | 0.0338 | 0.0447 | 41% |
| K–F | 2.773 | 1 | 0.0081 | 0.0119 | 0.0200 | 0.0287 | 0.0423 | 0.0559 | 38% |
| K–F | 2.773 | 1 | 0.0077 | 0.0103 | 0.0165 | 0.0235 | 0.0344 | 0.0455 | 31% |
| K–F | 2.778 | 1 | 0.0067 | 0.0104 | 0.0175 | 0.0251 | 0.0369 | 0.0488 | 24% |
| K–F | 2.787 | 1 | 0.0075 | 0.0119 | 0.0204 | 0.0294 | 0.0433 | 0.0573 | 25% |
| K–F | 2.841 | 1 | 0.0086 | 0.0139 | 0.0240 | 0.0349 | 0.0515 | 0.0682 | 26% |
| K–F | 2.869 | 1 | 0.0095 | 0.0170 | 0.0301 | 0.0439 | 0.0650 | 0.0863 | 19% |
| K–F | 2.871 | 1 | 0.0092 | 0.0153 | 0.0268 | 0.0389 | 0.0575 | 0.0763 | 14% |
| K–F | 2.909 | 1 | 0.0107 | 0.0196 | 0.0353 | 0.0517 | 0.0767 | 0.1019 | 21% |
| K–F | 2.962 | 1 | 0.0102 | 0.0185 | 0.0331 | 0.0485 | 0.0719 | 0.0954 | 20% |
| K–F | 2.967 | 1 | 0.0096 | 0.0181 | 0.0325 | 0.0475 | 0.0705 | 0.0936 | 13% |
| K–F | 3.030 | 1 | 0.0096 | 0.0162 | 0.0285 | 0.0415 | 0.0614 | 0.0814 | 6% |
| K–F | 3.068 | 1 | 0.0107 | 0.0196 | 0.0352 | 0.0515 | 0.0765 | 0.1015 | 13% |
| K–F | 3.139 | 1 | 0.0105 | 0.0188 | 0.0337 | 0.0493 | 0.0731 | 0.0970 | 3% |

Where a shell is narrow, a measurement sees its thermal σ² and the static variance of its lengths added together. By kind, and split at any gap of over 0.2 Å, these are:

| Pair | Contacts in the primitive cell | Mean length (Å) | Static variance (Å²) | Thermal σ² at 20 K (Å²) | At 300 K | Range of lengths (Å) | Range of σ² at 300 K |
| --- | --- | --- | --- | --- | --- | --- | --- |
| Li–O | 2 | 1.948 | 0.0002 | 0.0074 | 0.0104 | 1.934 to 1.962 | 0.0098 to 0.0111 |
| Li–F | 31 | 1.882 | 0.0062 | 0.0079 | 0.0124 | 1.750 to 2.090 | 0.0063 to 0.0330 |
| K–Li | 1 | 2.933 | 0.0000 | 0.0077 | 0.0161 | 2.933 to 2.933 | 0.0161 to 0.0161 |
| Na–O from 2.44 Å | 3 | 2.490 | 0.0024 | 0.0076 | 0.0215 | 2.436 to 2.554 | 0.0178 to 0.0253 |
| Na–O from 2.83 Å | 1 | 2.833 | 0.0000 | 0.0116 | 0.0576 | 2.833 to 2.833 | 0.0576 to 0.0576 |
| Si–O | 6 | 1.685 | 0.0001 | 0.0020 | 0.0023 | 1.669 to 1.700 | 0.0022 to 0.0024 |
| Na–F | 44 | 2.389 | 0.0278 | 0.0086 | 0.0311 | 2.162 to 2.797 | 0.0083 to 0.1217 |
| Si–F | 30 | 1.708 | 0.0003 | 0.0024 | 0.0028 | 1.676 to 1.755 | 0.0024 to 0.0034 |
| K–F | 26 | 2.770 | 0.0281 | 0.0076 | 0.0281 | 2.505 to 3.139 | 0.0102 to 0.0517 |

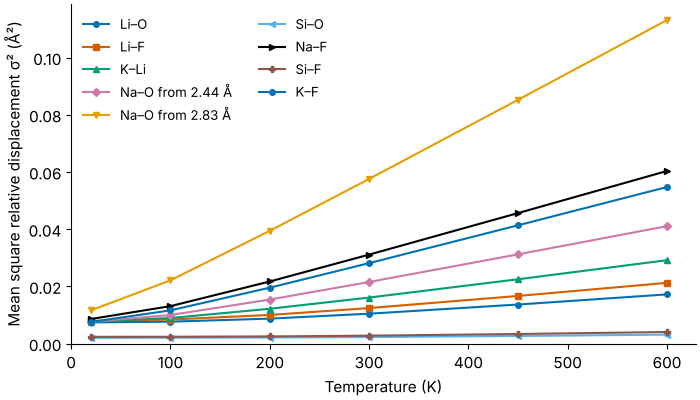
The mean σ² of each kind of near contact in S18. A stiff bond has a small value that rises slowly.

#### Pair distribution

Every pair within 13.5 Å adds a Gaussian of variance σ² at its distance. With ρᵢⱼ(r) the pairs of two elements per Å and per atom, each counted from both of its atoms, ρ the atoms per Å³ and w an element's weight, G(r) = Σ wᵢ·wⱼ·ρᵢⱼ(r)/(⟨w⟩²·r) − 4πr·ρ. Here ρ = 1/11.689. For X-rays w is taken as the atomic number, and for neutrons it is the natural element's scattering length in pymatgen's table. That length is negative for Li, whose pairs with the other elements give negative peaks. At 300 K, in 1/Å²:

| r (Å) | X-rays | neutrons |
| --- | --- | --- |
| 1.20 | −1.29 | −1.29 |
| 1.30 | −1.40 | −1.40 |
| 1.40 | −1.50 | −1.51 |
| 1.50 | −1.61 | −1.61 |
| 1.60 | −0.48 | −0.66 |
| 1.70 | 5.26 | 4.13 |
| 1.80 | 0.01 | −1.62 |
| 1.90 | −1.49 | −2.99 |
| 2.00 | −1.70 | −2.50 |
| 2.10 | −1.45 | −1.73 |
| 2.20 | −0.67 | −0.51 |
| 2.30 | 1.27 | 3.27 |
| 2.40 | 2.63 | 6.21 |
| 2.50 | 1.01 | 2.90 |
| 2.60 | −0.33 | −0.10 |
| 2.70 | −0.55 | −0.56 |
| 2.80 | −0.53 | −0.32 |
| 2.90 | −0.52 | −0.15 |
| 3.00 | −0.42 | −0.08 |
| 3.10 | −0.21 | −0.10 |
| 3.20 | 0.20 | −0.13 |
| 3.30 | 0.25 | 0.04 |
| 3.40 | 0.58 | 0.87 |
| 3.50 | −0.11 | −0.52 |
| 3.60 | −0.53 | −1.28 |
| 3.70 | −0.57 | −1.33 |
| 3.80 | −0.43 | −1.17 |
| 3.90 | −0.05 | −0.79 |
| 4.00 | 0.30 | −0.45 |
| 4.10 | 0.21 | −0.45 |
| 4.20 | 0.03 | −0.44 |
| 4.30 | 0.15 | −0.15 |
| 4.40 | 0.48 | 0.23 |
| 4.50 | 0.71 | 0.49 |
| 4.60 | 0.66 | 0.55 |
| 4.70 | 0.40 | 0.52 |
| 4.80 | 0.17 | 0.60 |
| 4.90 | 0.08 | 0.76 |
| 5.00 | −0.16 | 0.69 |
| 5.10 | −0.27 | 0.65 |
| 5.20 | −0.21 | 0.64 |
| 5.30 | −0.14 | 0.53 |
| 5.40 | −0.11 | 0.33 |
| 5.50 | −0.12 | 0.08 |
| 5.60 | −0.17 | −0.19 |
| 5.70 | −0.19 | −0.39 |
| 5.80 | −0.16 | −0.47 |
| 5.90 | −0.11 | −0.43 |
| 6.00 | −0.16 | −0.36 |
| 6.10 | −0.30 | −0.41 |
| 6.20 | −0.36 | −0.47 |
| 6.30 | −0.20 | −0.39 |
| 6.40 | 0.08 | −0.21 |
| 6.50 | 0.30 | −0.06 |
| 6.60 | 0.31 | −0.13 |
| 6.70 | 0.19 | −0.34 |
| 6.80 | 0.11 | −0.42 |
| 6.90 | 0.09 | −0.31 |
| 7.00 | 0.06 | −0.12 |
| 7.10 | −0.02 | 0.01 |
| 7.20 | −0.01 | 0.12 |
| 7.30 | 0.17 | 0.31 |
| 7.40 | 0.44 | 0.55 |
| 7.50 | 0.47 | 0.61 |
| 7.60 | 0.18 | 0.35 |
| 7.70 | −0.16 | −0.01 |
| 7.80 | −0.32 | −0.27 |
| 7.90 | −0.36 | −0.35 |
| 8.00 | −0.37 | −0.31 |

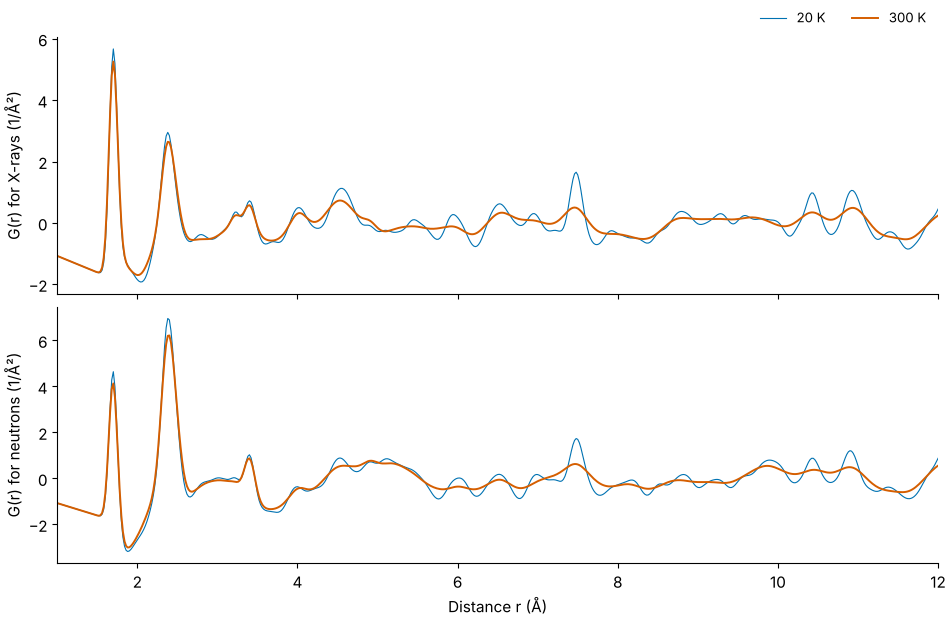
The reduced pair distribution function of S18 at 20 and 300 K, weighted for X-rays and for neutrons. The peaks' widths come from harmonic vibration alone, with no instrument's blur.

#### Kinetic energies and isotopes

An atom's kinetic energy K is half of its share of every mode's energy, and its mean force constant is its mass times its mean square angular frequency. K exceeds the classical 3kT/2 by an amount that, when hot, goes as the force constant over the mass, so among one element's sites the stiffest draws the heavy isotopes most. Modes too soft to count elsewhere are given their classical energy here. For a nominal isotope one unit heavier than the element's mean mass m, whether or not it has one, ln β = (K/kT − 3/2)/(m + 1), to first order in the mass. For the first site below at 300 K that is (52.863/25.852 − 1.5)/(6.94 + 1) = 68.62×10⁻³. Between two phases at equilibrium the difference of their 1000 ln β is the vibrational part of the fractionation, per thousand. In the heaviest elements the nucleus's size matters more.

| Element | Atoms | Nearest neighbour (Å) | K at 20 K (meV) | K at 300 K | K at 600 K | Force constant (N/m) | 1000 ln β at 300 K | At 600 K |
| --- | --- | --- | --- | --- | --- | --- | --- | --- |
| Li | 1 | 1.814 | 39.919 | 52.863 | 85.127 | 86 | 68.62 | 18.44 |
| Li | 1 | 1.828 | 37.691 | 51.705 | 84.479 | 78 | 62.98 | 16.86 |
| Li | 1 | 1.819 | 39.531 | 52.512 | 84.920 | 83 | 66.91 | 17.94 |
| Li | 1 | 1.825 | 41.096 | 53.251 | 85.300 | 87 | 70.51 | 18.86 |
| Li | 1 | 1.785 | 39.697 | 52.632 | 84.987 | 84 | 67.49 | 18.10 |
| Li | 1 | 1.750 | 44.764 | 56.179 | 87.056 | 108 | 84.77 | 23.14 |
| Li | 1 | 1.811 | 38.713 | 51.822 | 84.500 | 78 | 63.55 | 16.91 |
| Li | 1 | 1.858 | 36.333 | 50.466 | 83.764 | 70 | 56.94 | 15.12 |
| O | 1 | 1.682 | 52.581 | 63.646 | 91.977 | 390 | 56.59 | 16.41 |
| O | 1 | 1.689 | 53.963 | 64.202 | 92.231 | 396 | 57.85 | 16.70 |
| O | 1 | 1.669 | 53.114 | 63.961 | 92.250 | 399 | 57.31 | 16.72 |
| F | 1 | 1.738 | 31.740 | 48.934 | 82.974 | 167 | 19.64 | 5.24 |
| F | 1 | 1.729 | 32.556 | 49.527 | 83.312 | 178 | 20.79 | 5.57 |
| F | 1 | 1.717 | 31.853 | 49.091 | 83.073 | 170 | 19.95 | 5.34 |
| F | 1 | 1.700 | 32.787 | 49.789 | 83.485 | 184 | 21.30 | 5.73 |
| F | 1 | 1.736 | 30.785 | 48.613 | 82.804 | 162 | 19.02 | 5.08 |
| F | 1 | 1.681 | 33.327 | 50.254 | 83.775 | 193 | 22.20 | 6.01 |
| F | 1 | 1.710 | 33.953 | 50.091 | 83.623 | 188 | 21.88 | 5.87 |
| F | 1 | 1.696 | 33.114 | 49.847 | 83.519 | 185 | 21.41 | 5.77 |
| F | 1 | 1.703 | 31.514 | 49.114 | 83.116 | 172 | 19.99 | 5.38 |
| F | 1 | 1.711 | 31.330 | 48.928 | 82.997 | 168 | 19.63 | 5.26 |
| F | 1 | 1.700 | 34.330 | 50.393 | 83.812 | 194 | 22.47 | 6.05 |
| F | 1 | 1.727 | 33.978 | 49.857 | 83.474 | 183 | 21.43 | 5.72 |
| F | 1 | 1.699 | 32.793 | 49.662 | 83.420 | 182 | 21.05 | 5.67 |
| F | 1 | 1.689 | 32.732 | 49.727 | 83.460 | 183 | 21.18 | 5.71 |
| F | 1 | 1.689 | 32.685 | 49.613 | 83.401 | 181 | 20.96 | 5.65 |
| F | 1 | 1.680 | 33.606 | 50.232 | 83.763 | 193 | 22.15 | 6.00 |
| F | 1 | 1.721 | 34.567 | 50.274 | 83.720 | 191 | 22.24 | 5.96 |
| F | 1 | 1.689 | 33.764 | 50.093 | 83.659 | 189 | 21.89 | 5.90 |
| F | 1 | 1.750 | 27.354 | 46.324 | 81.542 | 123 | 14.60 | 3.85 |
| F | 1 | 1.814 | 23.475 | 44.207 | 80.376 | 86 | 10.50 | 2.73 |
| F | 1 | 1.770 | 24.403 | 44.831 | 80.729 | 97 | 11.71 | 3.07 |
| F | 1 | 1.825 | 24.228 | 44.687 | 80.641 | 94 | 11.43 | 2.98 |
| F | 1 | 1.858 | 23.448 | 44.181 | 80.359 | 86 | 10.45 | 2.71 |
| F | 1 | 1.819 | 24.115 | 44.415 | 80.485 | 89 | 10.90 | 2.83 |
| F | 1 | 1.707 | 33.975 | 50.188 | 83.694 | 190 | 22.07 | 5.94 |
| F | 1 | 1.702 | 32.288 | 49.538 | 83.352 | 180 | 20.81 | 5.61 |
| F | 1 | 1.717 | 33.074 | 49.658 | 83.388 | 180 | 21.04 | 5.64 |
| F | 1 | 1.708 | 32.662 | 49.572 | 83.354 | 179 | 20.88 | 5.61 |
| F | 1 | 1.680 | 34.238 | 50.553 | 83.934 | 198 | 22.78 | 6.17 |
| F | 1 | 1.755 | 31.958 | 48.654 | 82.798 | 161 | 19.10 | 5.07 |
| F | 1 | 1.720 | 33.141 | 49.794 | 83.468 | 183 | 21.31 | 5.72 |
| F | 1 | 1.722 | 31.693 | 49.253 | 83.187 | 174 | 20.26 | 5.45 |
| F | 1 | 1.676 | 32.964 | 50.119 | 83.712 | 191 | 21.94 | 5.95 |
| F | 1 | 1.716 | 33.215 | 49.619 | 83.362 | 179 | 20.97 | 5.61 |
| F | 1 | 1.700 | 31.900 | 49.138 | 83.120 | 172 | 20.04 | 5.38 |
| F | 1 | 1.708 | 31.680 | 49.120 | 83.108 | 172 | 20.00 | 5.37 |
| Na | 1 | 2.326 | 11.846 | 40.265 | 78.315 | 28 | 2.40 | 0.61 |
| Na | 1 | 2.162 | 16.061 | 41.607 | 79.008 | 53 | 4.56 | 1.17 |
| Na | 1 | 2.172 | 19.330 | 42.598 | 79.519 | 72 | 6.16 | 1.58 |
| Na | 1 | 2.212 | 16.785 | 41.665 | 79.034 | 54 | 4.66 | 1.19 |
| Na | 1 | 2.229 | 17.697 | 41.905 | 79.158 | 59 | 5.04 | 1.29 |
| Na | 1 | 2.245 | 17.508 | 41.718 | 79.058 | 55 | 4.74 | 1.21 |
| Na | 1 | 2.283 | 17.042 | 41.484 | 78.936 | 51 | 4.36 | 1.11 |
| Si | 1 | 1.676 | 53.365 | 63.357 | 91.449 | 650 | 32.69 | 9.24 |
| Si | 1 | 1.669 | 53.148 | 63.167 | 91.346 | 645 | 32.44 | 9.17 |
| Si | 1 | 1.689 | 52.963 | 63.029 | 91.236 | 639 | 32.25 | 9.10 |
| Si | 1 | 1.682 | 52.850 | 62.935 | 91.177 | 636 | 32.13 | 9.06 |
| Si | 1 | 1.676 | 53.156 | 63.295 | 91.409 | 648 | 32.61 | 9.21 |
| Si | 1 | 1.689 | 53.127 | 63.186 | 91.339 | 644 | 32.46 | 9.17 |
| K | 1 | 2.586 | 12.210 | 40.277 | 78.317 | 47 | 1.45 | 0.37 |
| K | 1 | 2.505 | 11.917 | 40.271 | 78.315 | 47 | 1.44 | 0.37 |
| K | 1 | 2.572 | 12.664 | 40.402 | 78.381 | 51 | 1.57 | 0.40 |

### Limits

As a test, six supercells were drawn from the harmonic phonons' own distribution of displacements, with zero-point motion. This is the rms force that the harmonic constants miss in them, as a share of the whole, at the first of 100, 300 and 600 K where it passes 40%. The test's supercell is smaller than the phonons', and has harmonic constants of its own. A large share need not shift an element's mean frequency much.

| T (K) | All atoms of S18 | Li | O | F | Na | Si | K |
| --- | --- | --- | --- | --- | --- | --- | --- |
| 300 | 36% | 39% | 27% | 38% | 71% | 23% | 40% |
| 600 | 81% | 50% | 40% | 83% | 97% | 29% | 53% |

The motion is harmonic, so the peaks are symmetric. These values have no error bar of their own. In S18 81% of the rms force at 600 K isn't harmonic, so its values at that temperature and above are rough. For Na in S18 71% of the rms force isn't harmonic at 300 K, so that element's motion is rough from there. No separate long-range electric term is added to the phonons, so the splitting of longitudinal from transverse optical modes is missing at Γ and rough near it. The list of K–Li contacts stops at a gap after 2.933 Å. The next, at 3.197 Å, is still a close one, so the count doesn't give the coordination number. The Na–F shell has no clear end, as the next distance after 2.797 Å is 2.936 Å. The K–F shell has no clear end, as the next distance after 3.139 Å is 3.270 Å.

## Optical properties of K3Na7Li8Si6O3F36 in polymorph S18

It is one ordered structure, in space group P1.

#### Set-up

The cell has 63 atoms, and these vectors in Å, which fix the axes x, y and z and all fractional coordinates: a₁ = (7.4281, 0.0174, 0.0067); a₂ = (-0.5018, 10.3907, 0.0018); a₃ = (-1.4923, -5.1814, 9.4041). The ground state is that of r²SCAN+rVV10 in VASP, at 600 eV on a 3×2×2 mesh, with 394 valence electrons.

```
       N       E                     dE             d eps       ncg     rms          rms(c)
DAV:   1    -0.454994396986E+03   -0.45499E+03   -0.10290E+01  5496   0.166E+01    0.530E+00
DAV:   2    -0.454947899402E+03    0.46498E-01   -0.11257E+00  6056   0.710E+00    0.442E+00
DAV:   3    -0.454919513096E+03    0.28386E-01   -0.16388E-01  6928   0.229E+00    0.191E+00
DAV:   4    -0.454914729106E+03    0.47840E-02   -0.19605E-02  7072   0.846E-01    0.365E-01
DAV:   5    -0.454913396050E+03    0.13331E-02   -0.57809E-03  6392   0.433E-01    0.138E-01
DAV:   6    -0.454912571582E+03    0.82447E-03   -0.10212E-03  6224   0.164E-01    0.926E-02
DAV:   7    -0.454912069371E+03    0.50221E-03   -0.44018E-04  6912   0.160E-01    0.309E-02
DAV:   8    -0.454911838849E+03    0.23052E-03   -0.34425E-04  6376   0.162E-01    0.333E-02
DAV:   9    -0.454911860464E+03   -0.21615E-04   -0.36170E-04  5896   0.926E-02    0.184E-02
DAV:  10    -0.454911864079E+03   -0.36150E-05   -0.25253E-05  3424   0.310E-02
   1 F= -.45491186E+03 E0= -.45491186E+03  d E =-.122954E-22
```

Its density was then held while many empty bands were found on other meshes. ε₂ is the sum of the squared dipoles of all the vertical transitions at each energy, broadened by Gaussians of 0.1 eV, since tetrahedra need too much memory in so large a cell. This treats electrons and holes as independent, so it has no excitons, no local fields and no transitions that need a phonon. These are the optical run's main settings.

```
ENCUT = 600
NBANDS = 406
ISMEAR = 0
SIGMA = 0.1
METAGGA = R2SCAN
LUSE_VDW = True
BPARAM = 11.95
CPARAM = 0.0093
ICHARG = 11
LOPTICS = True
OMEGAMAX = 120
NEDOS = 12001
CSHIFT = 1e-06
```

#### Convergence

On the 3×2×2 mesh VASP's real part begins with the static tensor:

```
  frequency dependent      REAL DIELECTRIC FUNCTION (independent particle, no local field effects) density-density
     E(ev)        X           Y           Z
    0.000000    1.802886    1.805902    1.808073
```

On the 4×3×3 mesh VASP's real part begins with the static tensor:

```
  frequency dependent      REAL DIELECTRIC FUNCTION (independent particle, no local field effects) density-density
     E(ev)        X           Y           Z
    0.000000    1.802879    1.805820    1.808095
```

| Mesh | Distinct points | Bands | Complete to (eV) | Least direct gap (eV) | ε₁(0) along x | Along y | Along z | Mean |
| --- | --- | --- | --- | --- | --- | --- | --- | --- |
| 3×2×2 | 8 | 416 | 27.21 | 6.582 | 1.803 | 1.806 | 1.808 | 1.806 |
| 4×3×3 | 19 | 416 | 27.25 | 6.582 | 1.803 | 1.806 | 1.808 | 1.806 |

A run is complete up to its top band's lowest level, measured from the valence top. VASP rounds the number of bands up to suit its processors, so two meshes can have unlike numbers. The finer mesh is the one used from here on. As a check, the static limit was also summed directly from the dipoles at the mesh's points, as ε = 1 + (8π e²/V) Σ w r²/ΔE, where r² is the squared dipole as a mean over x, y and z, with e² = 14.400 eV Å, V = 726.11 Å³ and w each point's weight with its spins. That gives 1.806, against 1.806 from VASP. Up to 25 eV, where both runs are complete, this sum is 1.730 on the coarser mesh and 1.730 on the finer. The table shows how this sum and the oscillator strengths build up with the transitions' energy.

| Up to (eV) | ε₁(0) so far | Electrons' worth of strength |
| --- | --- | --- |
| 7 | 1.000 | 0.01 |
| 8 | 1.003 | 0.09 |
| 9 | 1.017 | 0.63 |
| 10 | 1.047 | 2.05 |
| 11 | 1.086 | 4.35 |
| 12 | 1.131 | 7.51 |
| 13 | 1.185 | 11.97 |
| 14 | 1.237 | 16.90 |
| 16 | 1.333 | 28.34 |
| 18 | 1.441 | 44.79 |
| 20 | 1.538 | 63.19 |
| 22 | 1.635 | 85.83 |
| 24 | 1.706 | 105.61 |
| 26 | 1.747 | 119.02 |
| 28 | 1.774 | 128.99 |
| 30 | 1.787 | 135.01 |
| all | 1.806 | 151.37 |

A complete set of bands would give about the cell's 394 electrons, so 243 are missing, all in transitions above 27.25 eV. One electron's strength at the energy ΔE adds (4π e² ħ²/mV)/ΔE² = 1.90 eV²/ΔE² to the static permittivity. So the permittivity here is too low, by at most 243 × 1.90/27.25² = 0.62, and by less as far as those transitions lie higher.

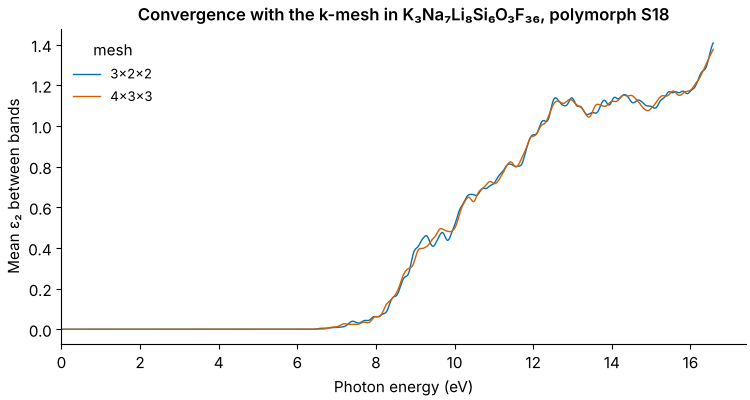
The mean ε₂ of transitions between bands on each k-mesh, as calculated, with no shift and no further smoothing.

#### The gap

The band edges were sought on the finer mesh and in a further run at the held density, at Γ and at the band edges' own points. These are VASP's levels in eV round the gap, where the edges and the least direct gap lie.

```
 k-point     1 :       0.0000    0.0000    0.0000
  band No.  band energies     occupation
    196      -0.0584      2.00000
    197       0.1087      2.00000
    198       6.6907      0.00000
    199       8.2931      0.00000
```

So r²SCAN+rVV10 has the valence top at Γ and the conduction bottom at Γ, and its gap is 6.6907 − 0.1087 = 6.582 eV. The least direct gap is 6.582 eV, at Γ.

A semilocal functional tends to make gaps too narrow, so the levels were calculated again in the hybrid HSE06. A gap needs fewer k-points than a spectrum does. It was run at 500 eV on a 2×2×2 mesh, with the band edges' own points added at no weight where the mesh lacks them. r²SCAN was run first with the same settings and no rVV10, to give the starting orbitals and a gap to compare with.

```
 k-point     1 :       0.0000    0.0000    0.0000
  band No.  band energies     occupation
    196      -0.0482      2.00000
    197       0.1195      2.00000
    198       6.8216      0.00000
    199       8.4693      0.00000
```

Its gap is 6.8216 − 0.1195 = 6.702 eV, and its least direct gap among these few points 6.702 eV. The hybrid then took these settings and cycles.

```
ENCUT = 500
NBANDS = 208
GGA = PE
LHFCALC = True
HFSCREEN = 0.20787
PRECFOCK = Fast
```

```
       N       E                     dE             d eps       ncg     rms          rms(c)
DAV:   1    -0.423430185274E+03   -0.42343E+03   -0.35065E+00  4192   0.876E+00    0.316E+00
DAV:   2    -0.423469754249E+03   -0.39569E-01   -0.33881E-01  5328   0.283E+00    0.274E+00
DAV:   3    -0.423463409037E+03    0.63452E-02   -0.24493E-02  4792   0.683E-01    0.212E+00
DAV:   4    -0.423460248685E+03    0.31604E-02   -0.76799E-03  3520   0.418E-01    0.162E+00
DAV:   5    -0.423458966854E+03    0.12818E-02   -0.23688E-03  2392   0.237E-01    0.124E+00
DAV:   6    -0.423458344254E+03    0.62260E-03   -0.11533E-03  2016   0.202E-01    0.939E-01
DAV:   7    -0.423458050158E+03    0.29410E-03   -0.10319E-03  1880   0.198E-01
   1 F= -.42345805E+03 E0= -.42345805E+03  d E =-.209446E-21
```

These are its levels at every point that was run.

```
 k-point     1 :       0.0000    0.0000    0.0000
  band No.  band energies     occupation
    196      -1.0355      2.00000
    197      -0.8560      2.00000
    198       7.0587      0.00000
    199       8.7356      0.00000
 k-point     2 :       0.5000    0.0000    0.0000
  band No.  band energies     occupation
    196      -1.0361      2.00000
    197      -0.9119      2.00000
    198       7.8574      0.00000
    199       8.2762      0.00000
 k-point     3 :       0.0000    0.5000    0.0000
  band No.  band energies     occupation
    196      -1.0359      2.00000
    197      -0.8584      2.00000
    198       7.6160      0.00000
    199       7.8685      0.00000
 k-point     4 :       0.5000    0.5000    0.0000
  band No.  band energies     occupation
    196      -1.0338      2.00000
    197      -0.9134      2.00000
    198       8.1426      0.00000
    199       8.5533      0.00000
 k-point     5 :       0.0000    0.0000    0.5000
  band No.  band energies     occupation
    196      -1.0379      2.00000
    197      -0.8570      2.00000
    198       7.6018      0.00000
    199       7.8129      0.00000
 k-point     6 :       0.5000    0.0000    0.5000
  band No.  band energies     occupation
    196      -1.0346      2.00000
    197      -0.9118      2.00000
    198       8.1389      0.00000
    199       8.3362      0.00000
 k-point     7 :       0.0000    0.5000    0.5000
  band No.  band energies     occupation
    196      -1.0352      2.00000
    197      -0.8573      2.00000
    198       7.6795      0.00000
    199       7.7834      0.00000
 k-point     8 :       0.5000    0.5000    0.5000
  band No.  band energies     occupation
    196      -1.0360      2.00000
    197      -0.9133      2.00000
    198       8.2766      0.00000
    199       8.3914      0.00000
```

The valence top lies at Γ and the conduction bottom at Γ, so the gap is 7.0587 − (-0.8560) = 7.915 eV. Among these points the least direct gap is 7.915 eV, at Γ. At the same settings the hybrid thus changes the gap by +1.213 eV. Those settings, with no rVV10, a lower cutoff and fewer points, take the gap from r²SCAN+rVV10's 6.582 to 6.702 eV, which no error bar here covers. Against the gap of the spectrum's own bands, HSE06's lies 7.9147 − 6.5820 = 1.3327 eV higher. Moving all their empty levels up by that puts their least direct gap at 6.582 + 1.333 = 7.91 eV.

For an error bar both were run again on a 2×1×1 mesh. First r²SCAN, then HSE06:

```
 k-point     1 :       0.0000    0.0000    0.0000
  band No.  band energies     occupation
    196      -0.0467      2.00000
    197       0.1207      2.00000
    198       6.8219      0.00000
    199       8.4696      0.00000
```

```
 k-point     1 :       0.0000    0.0000    0.0000
  band No.  band energies     occupation
    196      -1.0356      2.00000
    197      -0.8561      2.00000
    198       7.0612      0.00000
    199       8.7360      0.00000
```

Here the gaps are 6.8219 − 0.1207 = 6.701 eV and 7.0612 − (-0.8561) = 7.917 eV, so the hybrid's change is +1.216 eV. HSE06's gaps on the two meshes differ by |7.9147 − 7.9173| = 0.0026 eV.

Spin–orbit coupling was left out, since no p, d or f shell of arsenic or a heavier element makes up 5% of either band edge.

#### Which transitions are allowed

A transition's oscillator strength along an axis is f = ΔE |r|² / (ħ²/2m), with r the dipole between its two states, read from VASP's file WAVEDER. It is added up over degenerate levels, for one spin. ħ²/2m is 3.810 eV Å². Here and below, physical constants are CODATA's. V1 is the highest filled band and C1 the lowest empty one. Here a transition counts as allowed if f reaches 0.05 along some axis, as forbidden if it stays under 0.001, and as weak in between. These are the lowest at the points of the further run, among those from at most the 11 highest filled bands to at most the 7 lowest empty ones, with r²SCAN+rVV10's own energies.

At Γ:

| ΔE (eV) | From | To | r² along x, y, z (Å²) | f along x | f along y | f along z | Kind |
| --- | --- | --- | --- | --- | --- | --- | --- |
| 6.582 | V1 (O p 72% and F p 28%) | C1 (K s 32%, F s 29%, Na s 18% and Si s 12%) | 0.0044, 0.0079, 0.0041 | 0.0076 | 0.0136 | 0.0072 | weak |
| 6.749 | V2 (O p 71% and F p 28%) | C1 (K s 32%, F s 29%, Na s 18% and Si s 12%) | 0.0002, 0.0013, 0.0156 | 0.0003 | 0.0023 | 0.0276 | weak |
| 6.869 | V3 (O p 71% and F p 29%) | C1 (K s 32%, F s 29%, Na s 18% and Si s 12%) | 0.0072, 0.0014, 0.0106 | 0.0129 | 0.0026 | 0.0192 | weak |
| 6.965 | V4 (O p 70% and F p 27%) | C1 (K s 32%, F s 29%, Na s 18% and Si s 12%) | 0.0002, 0.0114, 0.0084 | 0.0004 | 0.0209 | 0.0154 | weak |
| 7.121 | V5 (O p 65% and F p 31%) | C1 (K s 32%, F s 29%, Na s 18% and Si s 12%) | 0.0017, 0.0063, 0.0001 | 0.0032 | 0.0118 | 0.0001 | weak |
| 7.414 | V6 (O p 64% and F p 33%) | C1 (K s 32%, F s 29%, Na s 18% and Si s 12%) | 0.0044, 0.0113, 0.0030 | 0.0086 | 0.0221 | 0.0059 | weak |
| 7.678 | V7 (F p 98%) | C1 (K s 32%, F s 29%, Na s 18% and Si s 12%) | 0.0215, 0.0001, 0.0029 | 0.0434 | 0.0001 | 0.0059 | weak |
| 7.941 | V8 (F p 98%) | C1 (K s 32%, F s 29%, Na s 18% and Si s 12%) | 0.0064, 0.0187, 0.0316 | 0.0134 | 0.0391 | 0.0660 | allowed |
| 7.982 | V9 (F p 98%) | C1 (K s 32%, F s 29%, Na s 18% and Si s 12%) | 0.0253, 0.0020, 0.0133 | 0.0530 | 0.0041 | 0.0278 | allowed |
| 8.017 | V10 (F p 99%) | C1 (K s 32%, F s 29%, Na s 18% and Si s 12%) | 0.0009, 0.0026, 0.0074 | 0.0019 | 0.0054 | 0.0157 | weak |
| 8.069 | V11 (F p 98%) | C1 (K s 32%, F s 29%, Na s 18% and Si s 12%) | 0.0042, 0.0146, 0.0001 | 0.0089 | 0.0309 | 0.0002 | weak |
| 8.184 | V1 (O p 72% and F p 28%) | C2 (F p 30%, K s 21%, F s 15% and Na s 11%) | 0.0047, 0.0010, 0.0004 | 0.0102 | 0.0022 | 0.0008 | weak |

The lowest transition, at Γ, goes from O p 72% and F p 28% to K s 32%, F s 29%, Na s 18% and Si s 12%. It is weak, with f = 0.014 along y. The lowest allowed one at the points listed lies 1.359 eV higher, at Γ.

#### The spectrum

These are rows of VASP's imaginary part, every 0.1 eV and then every 0.5, on the 4×3×3 mesh, from just under the gap, before any shift.

```
  frequency dependent IMAGINARY DIELECTRIC FUNCTION (independent particle, no local field effects) density-density
     E(ev)      X         Y         Z
    6.300000    0.000000    0.000001    0.000000
    6.400000    0.000040    0.000071    0.000037
    6.500000    0.000553    0.000985    0.000527
    6.600000    0.001057    0.001905    0.001404
    6.700000    0.000649    0.001190    0.003650
    6.800000    0.004366    0.006073    0.007936
    6.900000    0.007691    0.012214    0.013251
    7.000000    0.003848    0.010444    0.023927
    7.100000    0.011424    0.014388    0.035132
    7.200000    0.016574    0.020689    0.043144
    7.300000    0.009206    0.020670    0.041507
    7.400000    0.014555    0.024052    0.036267
    7.500000    0.018213    0.022639    0.031848
    7.600000    0.025395    0.030321    0.028678
    7.700000    0.033604    0.039713    0.030666
    7.800000    0.025193    0.032944    0.037610
    7.900000    0.048448    0.040626    0.053720
    8.000000    0.067058    0.056063    0.067079
    8.100000    0.053695    0.063583    0.074045
    8.200000    0.090139    0.085742    0.115494
    8.300000    0.123281    0.121223    0.144319
    8.400000    0.135103    0.151742    0.157398
    8.500000    0.150017    0.181853    0.189846
    8.600000    0.214724    0.231552    0.193919
    8.700000    0.298251    0.286385    0.219850
    8.800000    0.289099    0.289250    0.303312
    8.900000    0.288701    0.302823    0.322946
    9.000000    0.345784    0.351079    0.353934
    9.100000    0.404860    0.367352    0.409026
    9.200000    0.374480    0.386569    0.430961
    9.300000    0.384093    0.424405    0.418614
    9.400000    0.438964    0.412864    0.450659
    9.500000    0.456767    0.428111    0.489651
    9.600000    0.469187    0.485237    0.508122
    9.700000    0.473561    0.505168    0.496326
    9.800000    0.470823    0.492808    0.477557
    9.900000    0.490037    0.470618    0.483391
   10.000000    0.500732    0.491802    0.503805
   10.100000    0.537759    0.548934    0.549927
   10.200000    0.589744    0.623516    0.606296
   10.300000    0.612910    0.648087    0.658851
   10.400000    0.631689    0.643571    0.658494
   10.500000    0.628940    0.644949    0.616104
   10.600000    0.678655    0.647308    0.690293
   10.700000    0.713897    0.643109    0.717840
   10.800000    0.741074    0.678432    0.709931
   10.900000    0.760120    0.696646    0.723803
   11.000000    0.749172    0.700626    0.698606
   11.100000    0.760853    0.712540    0.706186
   11.200000    0.800042    0.738486    0.732805
   11.300000    0.816223    0.770339    0.799776
   11.400000    0.815529    0.806736    0.844165
   11.500000    0.790480    0.814973    0.818948
   11.600000    0.778785    0.788539    0.836531
   11.700000    0.815571    0.816769    0.880600
   11.800000    0.859019    0.883650    0.908693
   11.900000    0.886924    0.947935    0.968763
   12.000000    0.910523    0.955626    0.974323
   12.100000    0.948639    0.948309    0.990497
   12.200000    0.992644    1.003848    1.006609
   12.300000    1.023563    1.031756    0.985520
   12.400000    1.066876    1.064309    1.027724
   12.500000    1.109085    1.111952    1.080556
   12.600000    1.091586    1.162950    1.107587
   12.700000    1.072217    1.142822    1.124426
   12.800000    1.082814    1.115795    1.145287
   12.900000    1.107751    1.130013    1.145601
   13.000000    1.140626    1.134275    1.101673
   13.100000    1.154563    1.105680    1.054923
   13.200000    1.155612    1.071031    1.047605
   13.300000    1.107626    1.052342    1.046034
   13.400000    1.063850    1.031994    1.037213
   13.500000    1.097081    1.053015    1.054029
   13.600000    1.131960    1.099841    1.076035
   13.700000    1.111587    1.096437    1.109208
   13.800000    1.103926    1.080208    1.105540
   13.900000    1.107287    1.081572    1.122506
   14.000000    1.135015    1.088996    1.140035
   14.100000    1.128157    1.107209    1.126378
   14.200000    1.152797    1.116037    1.126834
   14.300000    1.159029    1.126768    1.163632
   14.400000    1.142637    1.127028    1.173043
   14.500000    1.147678    1.130189    1.175961
   14.600000    1.145458    1.101566    1.160052
   14.700000    1.148521    1.074601    1.118070
   14.800000    1.167963    1.040181    1.058618
   14.900000    1.146125    1.029995    1.042821
   15.000000    1.155439    1.059296    1.037440
   15.100000    1.205980    1.075852    1.048444
   15.200000    1.224402    1.096639    1.089200
   15.300000    1.217673    1.110926    1.112068
   15.400000    1.218317    1.133852    1.090197
   15.500000    1.237604    1.157733    1.092203
   15.600000    1.231553    1.168766    1.105863
   15.700000    1.182306    1.174995    1.101070
   15.800000    1.157181    1.204093    1.117755
   15.900000    1.164263    1.213032    1.128175
   16.000000    1.197744    1.190627    1.137791
   16.100000    1.242876    1.198101    1.157265
   16.200000    1.262789    1.238825    1.175660
   16.300000    1.305564    1.242442    1.239173
   16.400000    1.336855    1.264109    1.309680
   16.500000    1.355714    1.319368    1.364487
   17.000000    1.590004    1.460718    1.521350
   17.500000    1.439630    1.549235    1.561071
   18.000000    1.377866    1.525174    1.524771
   18.500000    1.422423    1.432410    1.394233
   19.000000    1.494102    1.463477    1.353347
   19.500000    1.490041    1.480793    1.417062
   20.000000    1.497698    1.652688    1.465721
   20.500000    1.418104    1.733189    1.612774
   21.000000    1.559794    1.706292    1.736337
   21.500000    1.497000    1.789638    1.680262
   22.000000    1.388591    1.421263    1.506553
   22.500000    1.263750    1.274216    1.335602
   23.000000    1.366289    1.313282    1.326977
   23.500000    1.321903    1.188288    1.253047
```

Every transition under 30 eV was moved up by the 1.333 eV that brings the gap to HSE06's, with its dipole kept, and ε₁ was found again. That takes the mean static permittivity from 1.81 to 1.74, with principal values from 1.74 to 1.75.

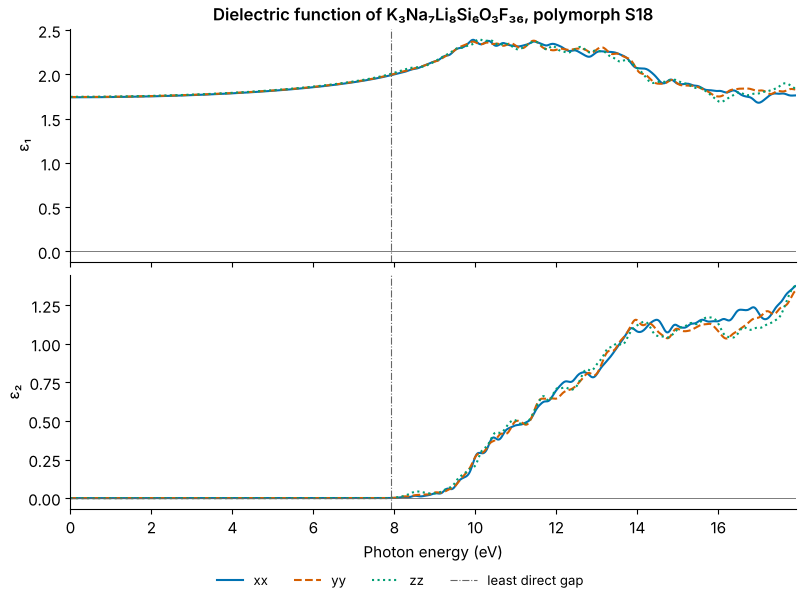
The real (top) and imaginary (bottom) diagonal parts of the dielectric tensor from independent transitions in r²SCAN+rVV10, moved up by 1.33 eV to HSE06's gap, smoothed by 0.05 eV.

The table gives the tensor that results, in the axes above, each value as a mean over 0.02 eV. The complex index is n + ik = √ε, the absorption coefficient is α = 4πk/λ, and the reflectance face on is |(√ε − 1)/(√ε + 1)|². In the table n, k and α are those of the mean of the tensor's diagonal, and R is the mean over its three principal polarisations.

| Energy (eV) | ε₁ xx | ε₁ yy | ε₁ zz | ε₁ xy | ε₁ xz | ε₁ yz | ε₂ xx | ε₂ yy | ε₂ zz | ε₂ xy | ε₂ xz | ε₂ yz | n | k | α (1/µm) | R (%) |
| --- | --- | --- | --- | --- | --- | --- | --- | --- | --- | --- | --- | --- | --- | --- | --- | --- |
| 0.0 | 1.74 | 1.75 | 1.75 | 0.00 | 0.00 | 0.00 | 0.00 | 0.00 | 0.00 | 0.00 | 0.00 | 0.00 | 1.321 | 0.000 | 0.00 | 1.9 |
| 0.5 | 1.74 | 1.75 | 1.75 | 0.00 | 0.00 | 0.00 | 0.00 | 0.00 | 0.00 | 0.00 | 0.00 | 0.00 | 1.321 | 0.000 | 0.00 | 1.9 |
| 1.0 | 1.74 | 1.75 | 1.75 | 0.00 | 0.00 | 0.00 | 0.00 | 0.00 | 0.00 | 0.00 | 0.00 | 0.00 | 1.322 | 0.000 | 0.00 | 1.9 |
| 1.5 | 1.75 | 1.75 | 1.75 | 0.00 | 0.00 | 0.00 | 0.00 | 0.00 | 0.00 | 0.00 | 0.00 | 0.00 | 1.323 | 0.000 | 0.00 | 1.9 |
| 2.0 | 1.75 | 1.76 | 1.76 | 0.00 | 0.00 | 0.00 | 0.00 | 0.00 | 0.00 | 0.00 | 0.00 | 0.00 | 1.325 | 0.000 | 0.00 | 2.0 |
| 2.5 | 1.76 | 1.76 | 1.76 | 0.00 | 0.00 | 0.00 | 0.00 | 0.00 | 0.00 | 0.00 | 0.00 | 0.00 | 1.327 | 0.000 | 0.00 | 2.0 |
| 3.0 | 1.77 | 1.77 | 1.77 | 0.00 | 0.00 | 0.00 | 0.00 | 0.00 | 0.00 | 0.00 | 0.00 | 0.00 | 1.330 | 0.000 | 0.00 | 2.0 |
| 3.5 | 1.78 | 1.78 | 1.78 | 0.00 | 0.00 | 0.00 | 0.00 | 0.00 | 0.00 | 0.00 | 0.00 | 0.00 | 1.334 | 0.000 | 0.00 | 2.0 |
| 4.0 | 1.79 | 1.79 | 1.79 | 0.00 | 0.00 | 0.00 | 0.00 | 0.00 | 0.00 | 0.00 | 0.00 | 0.00 | 1.338 | 0.000 | 0.00 | 2.1 |
| 4.5 | 1.80 | 1.80 | 1.81 | 0.00 | 0.00 | 0.00 | 0.00 | 0.00 | 0.00 | 0.00 | 0.00 | 0.00 | 1.343 | 0.000 | 0.00 | 2.1 |
| 5.0 | 1.82 | 1.82 | 1.82 | 0.00 | 0.00 | 0.00 | 0.00 | 0.00 | 0.00 | 0.00 | 0.00 | 0.00 | 1.349 | 0.000 | 0.00 | 2.2 |
| 5.5 | 1.83 | 1.84 | 1.84 | 0.00 | 0.00 | 0.00 | 0.00 | 0.00 | 0.00 | 0.00 | 0.00 | 0.00 | 1.356 | 0.000 | 0.00 | 2.3 |
| 6.0 | 1.86 | 1.86 | 1.86 | 0.00 | 0.00 | 0.00 | 0.00 | 0.00 | 0.00 | 0.00 | 0.00 | 0.00 | 1.364 | 0.000 | 0.00 | 2.4 |
| 6.5 | 1.88 | 1.89 | 1.89 | 0.00 | 0.00 | 0.00 | 0.00 | 0.00 | 0.00 | 0.00 | 0.00 | 0.00 | 1.373 | 0.000 | 0.00 | 2.5 |
| 7.0 | 1.91 | 1.92 | 1.92 | 0.00 | 0.00 | 0.00 | 0.00 | 0.00 | 0.00 | 0.00 | 0.00 | 0.00 | 1.385 | 0.000 | 0.00 | 2.6 |
| 7.1 | 1.92 | 1.92 | 1.93 | 0.00 | 0.00 | 0.00 | 0.00 | 0.00 | 0.00 | 0.00 | 0.00 | 0.00 | 1.387 | 0.000 | 0.00 | 2.6 |
| 7.2 | 1.93 | 1.93 | 1.94 | 0.00 | 0.00 | 0.00 | 0.00 | 0.00 | 0.00 | 0.00 | 0.00 | 0.00 | 1.390 | 0.000 | 0.00 | 2.7 |
| 7.3 | 1.93 | 1.94 | 1.94 | 0.00 | 0.00 | 0.00 | 0.00 | 0.00 | 0.00 | 0.00 | 0.00 | 0.00 | 1.393 | 0.000 | 0.00 | 2.7 |
| 7.4 | 1.94 | 1.95 | 1.95 | 0.00 | 0.00 | 0.00 | 0.00 | 0.00 | 0.00 | 0.00 | 0.00 | 0.00 | 1.396 | 0.000 | 0.00 | 2.7 |
| 7.5 | 1.95 | 1.96 | 1.96 | 0.00 | 0.00 | 0.00 | 0.00 | 0.00 | 0.00 | 0.00 | 0.00 | 0.00 | 1.399 | 0.000 | 0.00 | 2.8 |
| 7.6 | 1.96 | 1.96 | 1.97 | 0.00 | 0.00 | 0.00 | 0.00 | 0.00 | 0.00 | 0.00 | 0.00 | 0.00 | 1.402 | 0.000 | 0.00 | 2.8 |
| 7.7 | 1.97 | 1.97 | 1.98 | 0.00 | 0.00 | 0.00 | 0.00 | 0.00 | 0.00 | 0.00 | 0.00 | 0.00 | 1.405 | 0.000 | 0.00 | 2.8 |
| 7.8 | 1.98 | 1.99 | 1.99 | 0.00 | 0.00 | 0.00 | 0.00 | 0.00 | 0.00 | 0.00 | 0.00 | 0.00 | 1.409 | 0.000 | 0.00 | 2.9 |
| 7.9 | 1.99 | 2.00 | 2.01 | 0.00 | 0.00 | 0.00 | 0.00 | 0.00 | 0.00 | 0.00 | 0.00 | 0.00 | 1.413 | 0.000 | 0.00 | 2.9 |
| 8.0 | 2.00 | 2.01 | 2.02 | 0.00 | 0.00 | 0.00 | 0.00 | 0.00 | 0.00 | 0.00 | 0.00 | 0.00 | 1.417 | 0.001 | 0.05 | 3.0 |
| 8.1 | 2.02 | 2.02 | 2.03 | 0.00 | -0.01 | 0.00 | 0.00 | 0.00 | 0.01 | 0.00 | 0.00 | 0.00 | 1.423 | 0.001 | 0.12 | 3.0 |
| 8.2 | 2.02 | 2.03 | 2.05 | 0.00 | 0.00 | 0.00 | 0.01 | 0.01 | 0.01 | -0.01 | -0.01 | 0.01 | 1.427 | 0.004 | 0.29 | 3.1 |
| 8.3 | 2.04 | 2.04 | 2.06 | 0.01 | 0.00 | 0.00 | 0.00 | 0.01 | 0.02 | 0.00 | 0.00 | 0.01 | 1.431 | 0.004 | 0.33 | 3.1 |
| 8.4 | 2.05 | 2.06 | 2.07 | 0.01 | -0.01 | -0.01 | 0.01 | 0.01 | 0.03 | 0.00 | -0.01 | 0.01 | 1.436 | 0.006 | 0.51 | 3.2 |
| 8.5 | 2.06 | 2.07 | 2.08 | 0.01 | 0.00 | -0.01 | 0.02 | 0.02 | 0.04 | 0.00 | -0.02 | 0.00 | 1.439 | 0.009 | 0.78 | 3.2 |
| 8.6 | 2.07 | 2.08 | 2.08 | 0.01 | 0.00 | 0.00 | 0.01 | 0.02 | 0.04 | 0.00 | -0.01 | -0.01 | 1.441 | 0.009 | 0.76 | 3.3 |
| 8.7 | 2.09 | 2.10 | 2.09 | 0.01 | 0.00 | 0.00 | 0.01 | 0.02 | 0.04 | 0.00 | -0.01 | -0.01 | 1.447 | 0.008 | 0.74 | 3.3 |
| 8.8 | 2.11 | 2.11 | 2.10 | 0.01 | 0.01 | 0.01 | 0.02 | 0.02 | 0.03 | 0.00 | -0.01 | -0.01 | 1.452 | 0.008 | 0.75 | 3.4 |
| 8.9 | 2.13 | 2.13 | 2.12 | 0.01 | 0.01 | 0.02 | 0.02 | 0.03 | 0.03 | 0.00 | -0.01 | 0.00 | 1.459 | 0.009 | 0.79 | 3.5 |
| 9.0 | 2.15 | 2.15 | 2.15 | 0.01 | 0.01 | 0.01 | 0.03 | 0.04 | 0.03 | 0.00 | 0.00 | 0.01 | 1.465 | 0.012 | 1.07 | 3.6 |
| 9.1 | 2.16 | 2.16 | 2.17 | 0.01 | 0.01 | 0.01 | 0.03 | 0.03 | 0.04 | 0.01 | 0.00 | 0.01 | 1.471 | 0.011 | 1.02 | 3.6 |
| 9.2 | 2.20 | 2.19 | 2.20 | 0.00 | 0.00 | 0.00 | 0.04 | 0.04 | 0.05 | 0.01 | 0.00 | 0.02 | 1.483 | 0.013 | 1.25 | 3.8 |
| 9.3 | 2.21 | 2.22 | 2.22 | 0.00 | 0.00 | -0.01 | 0.07 | 0.05 | 0.06 | 0.00 | 0.00 | 0.01 | 1.490 | 0.020 | 1.92 | 3.9 |
| 9.4 | 2.23 | 2.24 | 2.25 | 0.00 | 0.00 | -0.01 | 0.05 | 0.06 | 0.07 | 0.01 | -0.01 | 0.00 | 1.497 | 0.021 | 1.96 | 4.0 |
| 9.5 | 2.28 | 2.28 | 2.29 | -0.01 | 0.01 | 0.01 | 0.07 | 0.07 | 0.10 | -0.01 | -0.01 | 0.01 | 1.512 | 0.027 | 2.63 | 4.2 |
| 9.6 | 2.30 | 2.31 | 2.30 | 0.01 | 0.01 | -0.01 | 0.12 | 0.11 | 0.14 | -0.01 | 0.00 | 0.03 | 1.517 | 0.041 | 3.95 | 4.3 |
| 9.7 | 2.31 | 2.33 | 2.31 | 0.01 | 0.01 | -0.02 | 0.13 | 0.14 | 0.15 | 0.01 | 0.01 | 0.00 | 1.522 | 0.047 | 4.59 | 4.3 |
| 9.8 | 2.34 | 2.34 | 2.33 | -0.01 | -0.01 | -0.01 | 0.14 | 0.17 | 0.18 | -0.01 | 0.00 | 0.00 | 1.529 | 0.053 | 5.31 | 4.4 |
| 9.9 | 2.39 | 2.37 | 2.33 | 0.01 | 0.00 | -0.01 | 0.19 | 0.21 | 0.19 | -0.02 | -0.02 | 0.01 | 1.539 | 0.064 | 6.44 | 4.6 |
| 10.0 | 2.39 | 2.37 | 2.37 | 0.02 | 0.01 | -0.01 | 0.28 | 0.27 | 0.20 | 0.01 | -0.01 | -0.01 | 1.544 | 0.082 | 8.28 | 4.7 |
| 10.1 | 2.34 | 2.34 | 2.41 | 0.00 | 0.01 | 0.02 | 0.29 | 0.29 | 0.28 | 0.01 | 0.00 | 0.00 | 1.539 | 0.094 | 9.62 | 4.6 |
| 10.2 | 2.35 | 2.35 | 2.37 | -0.01 | 0.02 | 0.00 | 0.29 | 0.29 | 0.32 | 0.01 | 0.00 | 0.03 | 1.538 | 0.098 | 10.13 | 4.6 |
| 10.3 | 2.38 | 2.37 | 2.39 | -0.02 | 0.01 | -0.02 | 0.32 | 0.33 | 0.34 | -0.02 | 0.00 | 0.01 | 1.546 | 0.107 | 11.12 | 4.8 |
| 10.4 | 2.36 | 2.34 | 2.39 | 0.01 | 0.02 | 0.00 | 0.40 | 0.37 | 0.39 | -0.03 | 0.00 | 0.01 | 1.543 | 0.125 | 13.20 | 4.8 |
| 10.5 | 2.31 | 2.35 | 2.35 | 0.02 | 0.01 | -0.01 | 0.39 | 0.37 | 0.43 | -0.01 | 0.03 | 0.02 | 1.534 | 0.130 | 13.78 | 4.7 |
| 10.6 | 2.34 | 2.34 | 2.33 | 0.02 | -0.02 | -0.02 | 0.37 | 0.42 | 0.42 | -0.02 | 0.02 | 0.00 | 1.534 | 0.132 | 14.15 | 4.7 |
| 10.7 | 2.36 | 2.32 | 2.35 | 0.04 | -0.01 | -0.02 | 0.42 | 0.42 | 0.43 | -0.01 | -0.01 | 0.00 | 1.537 | 0.138 | 14.95 | 4.8 |
| 10.8 | 2.33 | 2.34 | 2.34 | 0.04 | 0.01 | -0.02 | 0.45 | 0.42 | 0.48 | 0.01 | 0.00 | 0.00 | 1.537 | 0.146 | 15.99 | 4.8 |
| 10.9 | 2.33 | 2.36 | 2.32 | 0.03 | 0.01 | -0.01 | 0.46 | 0.47 | 0.50 | 0.03 | 0.00 | -0.01 | 1.536 | 0.155 | 17.17 | 4.8 |
| 11.0 | 2.32 | 2.32 | 2.28 | 0.00 | 0.02 | 0.00 | 0.47 | 0.50 | 0.51 | 0.03 | 0.01 | -0.02 | 1.528 | 0.162 | 18.06 | 4.8 |
| 11.1 | 2.32 | 2.30 | 2.29 | -0.02 | 0.00 | 0.01 | 0.47 | 0.50 | 0.48 | 0.02 | 0.01 | 0.00 | 1.525 | 0.159 | 17.88 | 4.7 |
| 11.2 | 2.33 | 2.30 | 2.31 | -0.02 | 0.00 | 0.01 | 0.48 | 0.48 | 0.48 | -0.01 | 0.01 | 0.01 | 1.528 | 0.157 | 17.84 | 4.7 |
| 11.3 | 2.34 | 2.34 | 2.34 | -0.01 | 0.00 | 0.01 | 0.50 | 0.48 | 0.49 | -0.03 | 0.01 | 0.02 | 1.538 | 0.159 | 18.17 | 4.9 |
| 11.4 | 2.37 | 2.38 | 2.37 | 0.03 | 0.00 | -0.01 | 0.52 | 0.53 | 0.53 | -0.04 | -0.01 | 0.04 | 1.550 | 0.170 | 19.64 | 5.1 |
| 11.5 | 2.37 | 2.38 | 2.37 | 0.05 | 0.01 | -0.04 | 0.58 | 0.60 | 0.59 | 0.00 | 0.00 | 0.03 | 1.552 | 0.190 | 22.18 | 5.2 |
| 11.6 | 2.35 | 2.33 | 2.35 | 0.03 | 0.02 | -0.05 | 0.61 | 0.65 | 0.64 | 0.01 | 0.00 | 0.00 | 1.545 | 0.204 | 24.00 | 5.2 |
| 11.7 | 2.33 | 2.29 | 2.29 | 0.04 | 0.02 | -0.03 | 0.63 | 0.64 | 0.67 | 0.00 | 0.02 | -0.03 | 1.533 | 0.212 | 25.11 | 5.1 |
| 11.8 | 2.33 | 2.28 | 2.28 | 0.05 | -0.01 | 0.00 | 0.62 | 0.64 | 0.62 | 0.01 | 0.02 | -0.03 | 1.530 | 0.205 | 24.56 | 5.0 |
| 11.9 | 2.35 | 2.27 | 2.34 | 0.05 | -0.01 | 0.01 | 0.66 | 0.65 | 0.66 | 0.02 | 0.00 | -0.01 | 1.538 | 0.213 | 25.74 | 5.2 |
| 12.0 | 2.34 | 2.28 | 2.29 | 0.04 | 0.00 | 0.00 | 0.70 | 0.64 | 0.72 | 0.04 | -0.01 | 0.00 | 1.534 | 0.224 | 27.20 | 5.2 |
| 12.1 | 2.32 | 2.30 | 2.27 | 0.01 | 0.03 | -0.01 | 0.73 | 0.67 | 0.71 | 0.04 | 0.00 | 0.02 | 1.532 | 0.229 | 28.11 | 5.2 |
| 12.2 | 2.29 | 2.28 | 2.26 | 0.02 | 0.02 | -0.03 | 0.76 | 0.69 | 0.72 | 0.02 | 0.05 | 0.01 | 1.528 | 0.237 | 29.28 | 5.2 |
| 12.3 | 2.26 | 2.28 | 2.24 | 0.03 | -0.02 | -0.03 | 0.75 | 0.70 | 0.71 | 0.04 | 0.04 | -0.01 | 1.522 | 0.237 | 29.52 | 5.1 |
| 12.4 | 2.27 | 2.28 | 2.27 | 0.02 | -0.02 | -0.01 | 0.75 | 0.71 | 0.70 | 0.04 | 0.01 | -0.01 | 1.526 | 0.236 | 29.66 | 5.2 |
| 12.5 | 2.27 | 2.29 | 2.30 | 0.03 | -0.02 | -0.02 | 0.79 | 0.73 | 0.72 | 0.04 | 0.01 | 0.00 | 1.532 | 0.244 | 30.93 | 5.3 |
| 12.6 | 2.24 | 2.29 | 2.32 | 0.02 | -0.02 | -0.02 | 0.81 | 0.76 | 0.77 | 0.07 | 0.01 | -0.02 | 1.533 | 0.255 | 32.58 | 5.4 |
| 12.7 | 2.22 | 2.29 | 2.29 | -0.01 | -0.03 | 0.00 | 0.82 | 0.79 | 0.83 | 0.07 | 0.01 | -0.01 | 1.528 | 0.267 | 34.34 | 5.4 |
| 12.8 | 2.19 | 2.26 | 2.24 | -0.03 | -0.04 | -0.01 | 0.80 | 0.82 | 0.83 | 0.06 | -0.01 | 0.00 | 1.518 | 0.269 | 34.95 | 5.3 |
| 12.9 | 2.22 | 2.24 | 2.27 | -0.05 | -0.02 | -0.02 | 0.78 | 0.79 | 0.82 | 0.04 | -0.04 | 0.00 | 1.520 | 0.263 | 34.34 | 5.3 |
| 13.0 | 2.26 | 2.29 | 2.27 | -0.03 | 0.02 | -0.02 | 0.80 | 0.80 | 0.87 | 0.00 | -0.03 | -0.01 | 1.531 | 0.269 | 35.48 | 5.5 |
| 13.1 | 2.26 | 2.31 | 2.26 | 0.00 | 0.02 | -0.03 | 0.85 | 0.86 | 0.89 | 0.01 | 0.01 | -0.01 | 1.535 | 0.282 | 37.44 | 5.6 |
| 13.2 | 2.26 | 2.30 | 2.26 | 0.01 | 0.00 | -0.03 | 0.87 | 0.93 | 0.94 | 0.02 | 0.01 | -0.03 | 1.537 | 0.298 | 39.84 | 5.8 |
| 13.3 | 2.26 | 2.24 | 2.21 | 0.01 | -0.01 | -0.01 | 0.90 | 0.96 | 0.98 | 0.03 | -0.01 | -0.06 | 1.527 | 0.310 | 41.83 | 5.8 |
| 13.4 | 2.25 | 2.23 | 2.19 | 0.00 | 0.01 | 0.03 | 0.94 | 0.95 | 0.98 | 0.05 | -0.02 | -0.04 | 1.524 | 0.314 | 42.62 | 5.8 |
| 13.5 | 2.24 | 2.24 | 2.16 | -0.02 | 0.01 | 0.02 | 0.98 | 0.98 | 1.01 | 0.06 | 0.01 | -0.01 | 1.524 | 0.325 | 44.49 | 5.9 |
| 13.6 | 2.22 | 2.21 | 2.14 | -0.05 | -0.01 | 0.01 | 1.01 | 1.03 | 0.99 | 0.05 | 0.02 | -0.02 | 1.517 | 0.333 | 45.84 | 5.9 |
| 13.7 | 2.20 | 2.20 | 2.17 | -0.06 | -0.02 | 0.02 | 1.05 | 1.05 | 1.01 | 0.03 | 0.00 | -0.02 | 1.519 | 0.341 | 47.42 | 6.0 |
| 13.8 | 2.16 | 2.18 | 2.16 | -0.05 | -0.02 | 0.02 | 1.10 | 1.09 | 1.07 | 0.00 | -0.01 | -0.01 | 1.514 | 0.359 | 50.16 | 6.1 |
| 13.9 | 2.09 | 2.13 | 2.11 | -0.03 | -0.02 | 0.02 | 1.10 | 1.15 | 1.10 | 0.00 | -0.03 | -0.02 | 1.500 | 0.373 | 52.51 | 6.1 |
| 14.0 | 2.07 | 2.04 | 2.07 | -0.03 | 0.01 | 0.03 | 1.08 | 1.16 | 1.12 | 0.00 | -0.04 | 0.00 | 1.484 | 0.377 | 53.45 | 6.0 |
| 14.1 | 2.07 | 2.01 | 2.03 | -0.03 | 0.01 | 0.02 | 1.08 | 1.12 | 1.14 | 0.00 | -0.03 | 0.01 | 1.475 | 0.376 | 53.81 | 5.9 |
| 14.2 | 2.07 | 2.00 | 1.98 | -0.03 | 0.03 | 0.03 | 1.10 | 1.13 | 1.15 | -0.01 | -0.04 | 0.01 | 1.470 | 0.382 | 55.00 | 5.9 |
| 14.3 | 2.04 | 1.96 | 1.91 | -0.01 | 0.06 | 0.01 | 1.13 | 1.14 | 1.12 | -0.01 | -0.02 | 0.04 | 1.457 | 0.388 | 56.17 | 5.8 |
| 14.4 | 2.00 | 1.91 | 1.90 | -0.01 | 0.06 | -0.03 | 1.15 | 1.12 | 1.07 | 0.00 | 0.01 | 0.02 | 1.444 | 0.384 | 56.10 | 5.6 |
| 14.5 | 1.95 | 1.89 | 1.92 | -0.01 | 0.05 | -0.01 | 1.16 | 1.08 | 1.05 | -0.01 | 0.03 | -0.01 | 1.438 | 0.381 | 56.04 | 5.5 |
| 14.6 | 1.90 | 1.89 | 1.92 | 0.00 | 0.02 | 0.01 | 1.13 | 1.06 | 1.05 | 0.00 | 0.04 | 0.00 | 1.430 | 0.377 | 55.86 | 5.4 |
| 14.7 | 1.90 | 1.90 | 1.92 | -0.01 | 0.00 | -0.01 | 1.07 | 1.04 | 1.04 | 0.01 | 0.04 | 0.02 | 1.429 | 0.367 | 54.73 | 5.3 |
| 14.8 | 1.95 | 1.94 | 1.94 | -0.02 | -0.02 | -0.03 | 1.08 | 1.04 | 1.04 | 0.01 | 0.02 | 0.00 | 1.440 | 0.366 | 54.84 | 5.4 |
| 14.9 | 1.93 | 1.94 | 1.94 | -0.02 | -0.01 | -0.01 | 1.13 | 1.09 | 1.07 | 0.00 | 0.00 | -0.02 | 1.443 | 0.380 | 57.35 | 5.6 |
| 15.0 | 1.89 | 1.89 | 1.93 | -0.01 | 0.00 | 0.01 | 1.11 | 1.10 | 1.10 | 0.00 | -0.01 | -0.01 | 1.433 | 0.386 | 58.65 | 5.5 |
| 15.1 | 1.89 | 1.88 | 1.90 | -0.02 | 0.03 | 0.01 | 1.11 | 1.08 | 1.11 | -0.01 | -0.01 | 0.00 | 1.427 | 0.385 | 58.88 | 5.5 |
| 15.2 | 1.90 | 1.88 | 1.90 | -0.01 | 0.03 | 0.00 | 1.10 | 1.08 | 1.12 | -0.02 | 0.02 | 0.00 | 1.428 | 0.385 | 59.33 | 5.5 |
| 15.3 | 1.89 | 1.87 | 1.88 | 0.01 | 0.01 | 0.01 | 1.13 | 1.09 | 1.14 | 0.00 | 0.03 | 0.01 | 1.426 | 0.392 | 60.75 | 5.6 |
| 15.4 | 1.87 | 1.87 | 1.85 | -0.01 | 0.01 | -0.01 | 1.13 | 1.10 | 1.13 | 0.02 | 0.01 | 0.03 | 1.421 | 0.394 | 61.53 | 5.5 |
| 15.5 | 1.87 | 1.86 | 1.85 | -0.01 | 0.02 | -0.04 | 1.14 | 1.11 | 1.12 | 0.01 | 0.02 | 0.01 | 1.420 | 0.397 | 62.32 | 5.6 |
| 15.6 | 1.84 | 1.84 | 1.85 | -0.01 | 0.01 | -0.04 | 1.16 | 1.13 | 1.16 | 0.01 | 0.04 | -0.01 | 1.417 | 0.405 | 64.05 | 5.6 |
| 15.7 | 1.82 | 1.82 | 1.81 | -0.02 | -0.01 | -0.03 | 1.15 | 1.12 | 1.17 | 0.01 | 0.04 | -0.04 | 1.407 | 0.408 | 64.88 | 5.6 |
| 15.8 | 1.82 | 1.79 | 1.77 | -0.03 | -0.02 | 0.00 | 1.14 | 1.13 | 1.17 | 0.00 | 0.03 | -0.04 | 1.402 | 0.410 | 65.67 | 5.6 |
| 15.9 | 1.81 | 1.76 | 1.73 | -0.03 | -0.02 | 0.01 | 1.15 | 1.11 | 1.17 | -0.01 | 0.01 | -0.02 | 1.392 | 0.410 | 66.10 | 5.5 |
| 16.0 | 1.81 | 1.75 | 1.69 | -0.02 | -0.01 | -0.01 | 1.14 | 1.08 | 1.14 | -0.01 | 0.01 | -0.02 | 1.384 | 0.405 | 65.64 | 5.3 |
| 16.1 | 1.81 | 1.76 | 1.69 | -0.01 | 0.00 | 0.00 | 1.16 | 1.05 | 1.07 | 0.00 | 0.00 | -0.03 | 1.381 | 0.396 | 64.66 | 5.2 |
| 16.2 | 1.79 | 1.79 | 1.72 | -0.02 | 0.01 | 0.01 | 1.16 | 1.03 | 1.05 | 0.00 | 0.01 | -0.04 | 1.386 | 0.389 | 63.84 | 5.1 |
| 16.3 | 1.81 | 1.83 | 1.75 | -0.02 | 0.00 | 0.03 | 1.15 | 1.05 | 1.04 | -0.01 | 0.03 | -0.04 | 1.395 | 0.387 | 63.97 | 5.2 |
| 16.4 | 1.82 | 1.83 | 1.78 | -0.02 | -0.02 | 0.04 | 1.19 | 1.07 | 1.04 | 0.00 | 0.02 | -0.01 | 1.401 | 0.393 | 65.26 | 5.3 |
| 16.5 | 1.79 | 1.84 | 1.80 | -0.05 | -0.01 | 0.03 | 1.22 | 1.09 | 1.07 | -0.01 | 0.01 | -0.02 | 1.405 | 0.401 | 67.12 | 5.5 |
| 16.6 | 1.76 | 1.84 | 1.79 | -0.05 | 0.00 | 0.06 | 1.22 | 1.11 | 1.11 | -0.04 | 0.02 | -0.02 | 1.401 | 0.409 | 68.87 | 5.5 |
| 16.7 | 1.75 | 1.84 | 1.76 | -0.02 | -0.01 | 0.06 | 1.22 | 1.13 | 1.10 | -0.07 | 0.02 | 0.03 | 1.397 | 0.410 | 69.48 | 5.5 |
| 16.8 | 1.74 | 1.84 | 1.78 | 0.01 | -0.01 | 0.03 | 1.23 | 1.15 | 1.09 | -0.05 | 0.02 | 0.05 | 1.399 | 0.413 | 70.37 | 5.6 |
| 16.9 | 1.70 | 1.82 | 1.78 | 0.01 | -0.01 | 0.01 | 1.24 | 1.17 | 1.10 | -0.03 | 0.02 | 0.05 | 1.395 | 0.420 | 71.95 | 5.6 |
| 17.0 | 1.67 | 1.82 | 1.78 | 0.00 | -0.01 | -0.01 | 1.20 | 1.17 | 1.10 | -0.04 | 0.03 | 0.05 | 1.389 | 0.416 | 71.62 | 5.5 |
| 17.1 | 1.70 | 1.82 | 1.80 | 0.02 | -0.04 | -0.03 | 1.16 | 1.19 | 1.11 | -0.05 | 0.03 | 0.02 | 1.395 | 0.414 | 71.67 | 5.6 |
| 17.2 | 1.74 | 1.80 | 1.81 | 0.04 | -0.05 | -0.01 | 1.16 | 1.22 | 1.13 | -0.02 | 0.00 | 0.01 | 1.399 | 0.417 | 72.77 | 5.6 |
| 17.3 | 1.78 | 1.77 | 1.82 | 0.02 | -0.04 | -0.01 | 1.18 | 1.20 | 1.13 | -0.02 | -0.02 | 0.02 | 1.402 | 0.418 | 73.35 | 5.7 |
| 17.4 | 1.79 | 1.80 | 1.84 | 0.03 | -0.01 | -0.02 | 1.23 | 1.19 | 1.15 | -0.03 | -0.03 | 0.02 | 1.410 | 0.422 | 74.43 | 5.8 |
| 17.5 | 1.78 | 1.82 | 1.86 | 0.05 | 0.01 | -0.02 | 1.26 | 1.23 | 1.17 | -0.01 | -0.01 | 0.01 | 1.415 | 0.430 | 76.24 | 5.9 |
| 17.6 | 1.79 | 1.80 | 1.90 | 0.04 | 0.00 | -0.01 | 1.29 | 1.24 | 1.22 | 0.01 | 0.00 | 0.00 | 1.423 | 0.439 | 78.27 | 6.1 |
| 17.7 | 1.77 | 1.82 | 1.90 | 0.02 | 0.00 | -0.01 | 1.33 | 1.25 | 1.29 | 0.01 | -0.01 | 0.02 | 1.427 | 0.452 | 81.15 | 6.4 |
| 17.8 | 1.76 | 1.84 | 1.87 | 0.02 | 0.02 | -0.02 | 1.35 | 1.30 | 1.35 | 0.00 | 0.00 | 0.02 | 1.429 | 0.467 | 84.17 | 6.6 |
| 17.9 | 1.76 | 1.83 | 1.84 | 0.03 | 0.00 | -0.04 | 1.38 | 1.35 | 1.38 | 0.00 | 0.02 | 0.01 | 1.428 | 0.480 | 87.12 | 6.8 |
| 18.0 | 1.76 | 1.80 | 1.81 | 0.02 | -0.01 | -0.04 | 1.44 | 1.41 | 1.42 | 0.00 | 0.02 | -0.02 | 1.427 | 0.498 | 90.88 | 7.0 |
| 18.5 | 1.46 | 1.67 | 1.64 | 0.03 | 0.00 | -0.04 | 1.58 | 1.52 | 1.62 | 0.03 | 0.02 | -0.03 | 1.384 | 0.569 | 106.62 | 7.9 |
| 19.0 | 1.35 | 1.47 | 1.40 | 0.00 | -0.04 | 0.02 | 1.47 | 1.52 | 1.57 | 0.03 | -0.03 | -0.02 | 1.318 | 0.576 | 111.00 | 7.6 |
| 19.5 | 1.30 | 1.27 | 1.23 | 0.00 | 0.01 | 0.02 | 1.35 | 1.51 | 1.50 | 0.00 | 0.01 | 0.02 | 1.265 | 0.575 | 113.60 | 7.3 |
| 20.0 | 1.28 | 1.28 | 1.21 | 0.01 | -0.02 | -0.04 | 1.38 | 1.39 | 1.38 | 0.04 | 0.03 | -0.02 | 1.250 | 0.554 | 112.36 | 6.9 |
| 20.5 | 1.18 | 1.25 | 1.25 | 0.02 | -0.03 | 0.01 | 1.50 | 1.45 | 1.36 | 0.00 | 0.03 | -0.04 | 1.248 | 0.576 | 119.73 | 7.3 |
| 21.0 | 1.07 | 1.27 | 1.20 | 0.00 | -0.03 | -0.02 | 1.50 | 1.52 | 1.44 | 0.07 | -0.01 | 0.00 | 1.241 | 0.599 | 127.54 | 7.8 |
| 21.5 | 0.96 | 1.09 | 1.18 | -0.03 | -0.03 | 0.03 | 1.45 | 1.59 | 1.50 | 0.04 | -0.02 | -0.01 | 1.211 | 0.625 | 136.27 | 8.3 |
| 22.0 | 0.97 | 0.98 | 1.08 | -0.12 | 0.03 | 0.00 | 1.42 | 1.78 | 1.65 | 0.06 | 0.01 | -0.06 | 1.208 | 0.669 | 149.27 | 9.2 |
| 22.5 | 0.79 | 0.78 | 0.84 | -0.04 | -0.04 | 0.08 | 1.47 | 1.78 | 1.80 | -0.06 | -0.02 | 0.02 | 1.155 | 0.729 | 166.33 | 10.8 |
| 23.0 | 0.68 | 0.35 | 0.56 | -0.07 | 0.03 | 0.11 | 1.53 | 1.63 | 1.70 | -0.03 | 0.00 | 0.06 | 1.058 | 0.766 | 178.64 | 12.4 |
| 23.5 | 0.52 | 0.38 | 0.35 | -0.03 | -0.02 | -0.01 | 1.35 | 1.41 | 1.41 | -0.05 | -0.01 | 0.06 | 0.967 | 0.719 | 171.33 | 11.8 |
| 24.0 | 0.55 | 0.40 | 0.38 | -0.04 | -0.01 | -0.01 | 1.32 | 1.31 | 1.33 | -0.08 | -0.06 | -0.01 | 0.958 | 0.690 | 167.75 | 11.1 |
| 24.5 | 0.38 | 0.23 | 0.30 | 0.06 | 0.05 | -0.02 | 1.38 | 1.36 | 1.30 | -0.13 | 0.00 | -0.04 | 0.917 | 0.735 | 182.47 | 13.0 |
| 25.0 | 0.18 | 0.11 | 0.15 | 0.10 | -0.02 | 0.04 | 1.27 | 1.13 | 1.18 | -0.01 | 0.02 | -0.03 | 0.822 | 0.725 | 183.71 | 14.6 |

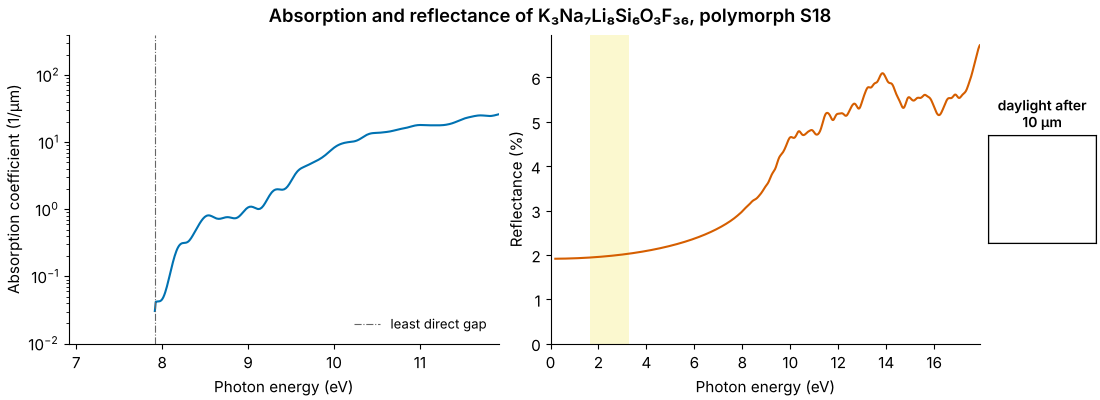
The absorption coefficient of the mean permittivity (left), and the reflectance face on as a mean over polarisations, smoothed by 0.05 eV (middle), moved up by 1.33 eV to HSE06's gap. Yellow marks the visible range. The square is the colour of daylight after 10 µm of the crystal, with no loss to reflection.

Daylight that has passed 10 µm of the crystal has the CIELAB coordinates L* 100, a* 0, b* 0, which is colourless. With no shift it has L* 100, a* 0, b* 0, which is colourless. Daylight and the eye are the CIE's standards, D65 and the observer of 1931.

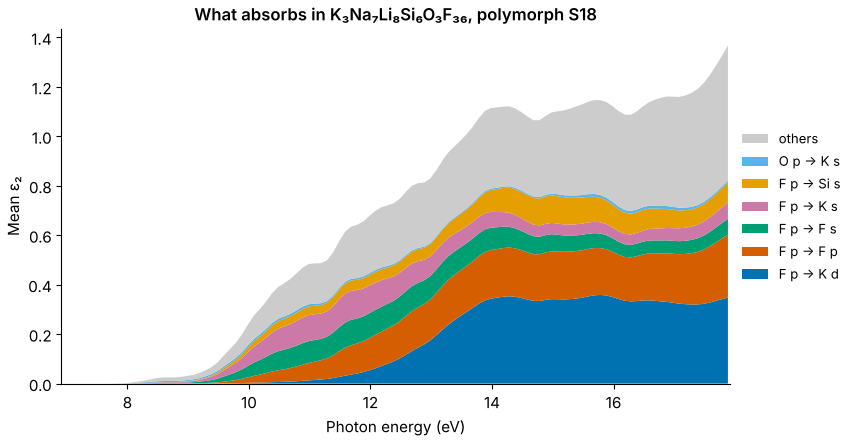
The mean ε₂, moved up by 1.33 eV to HSE06's gap, smoothed by 0.1 eV and split by the shells on which its transitions start and end. The shares are those at the coarser mesh's points, by the states' weights in the atoms' spheres.

#### Energy loss and films

A fast electron loses energy in proportion to −Im(1/ε), which peaks at a plasmon, where ε₁ passes through zero. A peak at which ε₁ stays far from zero comes from transitions between bands, and the main plasmon can lie above the range shown. Local fields, which are left out, move such peaks, and transitions above 30 eV count here only by their static part. The curve is highest near the end of its range, and isn't reliable there, since local fields can damp such a rise strongly and the calculated bands are running out.

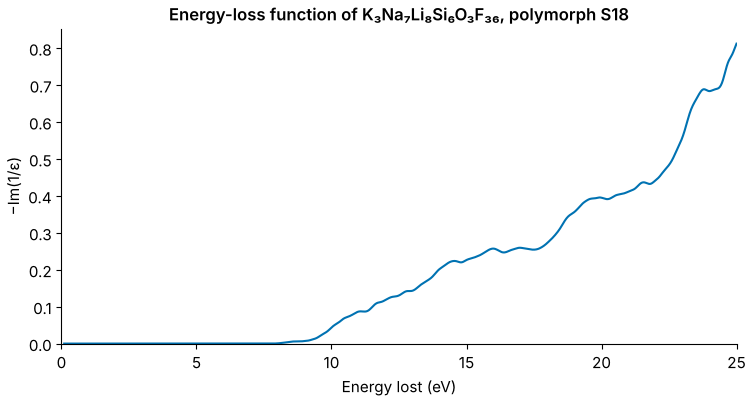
The loss function of the mean permittivity, as fast electrons would see it at small angles, moved up by 1.33 eV to HSE06's gap, smoothed by 0.1 eV.

A free-standing film of thickness d passes the share |(1 − r²) e^(iδ) / (1 − r² e^(2iδ))|² of the light, with r = (√ε − 1)/(√ε + 1) and δ = 2π √ε d/λ. The table gives it in %, for the mean permittivity.

| Wavelength (nm) | 50 nm | 200 nm | 1000 nm |
| --- | --- | --- | --- |
| 193 | 94.0 | 97.7 | 96.2 |
| 248 | 91.7 | 97.5 | 98.7 |
| 355 | 93.2 | 92.1 | 92.2 |
| 405 | 94.2 | 94.5 | 92.6 |
| 486 | 95.5 | 99.3 | 92.5 |
| 589 | 96.7 | 99.2 | 92.5 |
| 656 | 97.2 | 97.4 | 99.9 |
| 1064 | 98.9 | 92.6 | 92.6 |
| 1550 | 99.4 | 94.2 | 95.2 |
| 2500 | 99.8 | 97.1 | 99.7 |

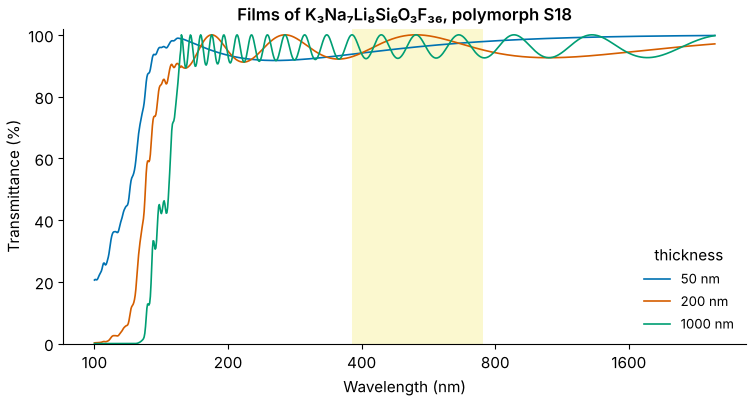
The transmittance of free-standing films of fine grains, with their interference fringes, moved up by 1.33 eV to HSE06's gap. Yellow marks the visible range.

#### Refractive index

Under the gap the principal indices are the roots of the tensor's eigenvalues, and the birefringence is the greatest less the least. The lattice's part, which lowers the index in the infrared, is left out.

| Wavelength (nm) | Least | Middle | Greatest | Mean | Birefringence |
| --- | --- | --- | --- | --- | --- |
| 193 | 1.370 | 1.372 | 1.373 | 1.372 | 0.003 |
| 248 | 1.347 | 1.349 | 1.350 | 1.349 | 0.003 |
| 355 | 1.332 | 1.334 | 1.335 | 1.334 | 0.003 |
| 405 | 1.329 | 1.331 | 1.332 | 1.331 | 0.003 |
| 486 | 1.326 | 1.328 | 1.329 | 1.328 | 0.003 |
| 589 | 1.324 | 1.326 | 1.326 | 1.325 | 0.003 |
| 656 | 1.323 | 1.325 | 1.326 | 1.325 | 0.003 |
| 1064 | 1.321 | 1.323 | 1.323 | 1.322 | 0.003 |
| 1550 | 1.320 | 1.322 | 1.323 | 1.322 | 0.003 |
| 2500 | 1.320 | 1.322 | 1.322 | 1.321 | 0.003 |
| 5000 | 1.320 | 1.322 | 1.322 | 1.321 | 0.003 |

The Abbe number is (n₅₈₉ − 1)/(n₄₈₆ − n₆₅₆) = 0.3254/0.00301 = 108. Infrared phonons and excitons, which are missing, would both lower it.

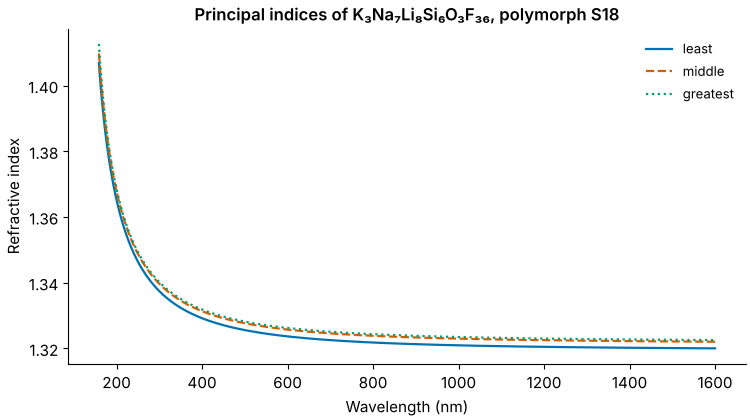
The three principal refractive indices where the crystal doesn't absorb by direct transitions, moved up by 1.33 eV to HSE06's gap. The lattice's part is left out.

Up to 5.94 eV the mean permittivity fits Sellmeier's form n² = 1.2555 + 0.4895 λ²/(λ² − 0.00808), with λ in µm, and misses by 3.2e-05 as a root mean square. From it come the group index, n − λ dn/dλ, and the dispersion of the group velocity, λ³/(2πc²) d²n/dλ². The lattice's part, which turns the dispersion negative in the infrared, is left out.

| Wavelength (nm) | Index | Group index | Dispersion (fs²/mm) |
| --- | --- | --- | --- |
| 248 | 1.349 | 1.412 | 99 |
| 355 | 1.334 | 1.360 | 55 |
| 405 | 1.331 | 1.351 | 46 |
| 486 | 1.328 | 1.341 | 36 |
| 589 | 1.325 | 1.334 | 29 |
| 656 | 1.325 | 1.332 | 26 |
| 1064 | 1.322 | 1.325 | 15 |
| 1550 | 1.322 | 1.323 | 10 |
| 2500 | 1.321 | 1.322 | 6 |

#### Excitons

The band structure's run gave the edges' curvatures along x, y and z, as inverse masses in units of the free electron's: 0.210, 0.010, 0.010 for holes and 1.564, 1.596, 1.606 for electrons. Their means are 0.077 and 1.589, so the reduced mass is μ = 1/(0.077 + 1.589) = 0.600. With the electronic permittivity ε = 1.74, the hydrogen model binds an exciton by 13.606 eV × μ/ε² = 2683 meV, at a radius of 0.529 Å × ε/μ = 1.5 Å. That radius is under 8 Å, the least at which the model is trusted here, so the number only says that the exciton is tightly bound.

#### Error bars

Each value was found again from the coarser mesh's spectrum, and with the gap raised by its own error bar. Its error bar is the root of the sum of the two changes' squares. That covers the sampling of the Brillouin zone alone. The last column has each value with r²SCAN+rVV10's own gap, and so shows how much it hangs on the functional. Neither covers excitons, local fields or the lattice's motion.

|  | Finer mesh | Coarser mesh | Gap raised by its error bar | ± | With no shift |
| --- | --- | --- | --- | --- | --- |
| Mean electronic permittivity after the shift | 1.745 | 1.745 | 1.745 | 0.000 | 1.806 |
| Least principal permittivity | 1.741 | 1.741 | 1.741 | 0.000 | 1.801 |
| Greatest principal permittivity | 1.748 | 1.748 | 1.747 | 0.000 | 1.808 |
| Mean index at 589 nm | 1.3254 | 1.3254 | 1.3253 | 0.0000 | 1.3496 |
| Birefringence at 589 nm without local fields | 0.0026 | 0.0026 | 0.0026 | 0.0000 | 0.0028 |
| Abbe number | 107.9 | 107.9 | 108.0 | 0.0 | 87.4 |
| Energy at which absorption first reaches 1 per µm (eV) | 8.972 | 8.669 | 8.974 | 0.303 | 7.855 |
| Absorption 0.5 eV above the least direct gap (1/µm) | 0.55 | 0.30 | 0.55 | 0.25 | 0.46 |
| Absorption 1 eV above the least direct gap (1/µm) | 0.83 | 0.98 | 0.83 | 0.15 | 0.70 |
| Reflectance at 589 nm (%) | 1.96 | 1.96 | 1.96 | 0.00 | 2.21 |

The error bar of HSE06's gaps is the 0.0026 eV between its two meshes, and covers the mesh alone.

#### Limits

The shift rests on HSE06. Another hybrid can give another gap, which the error bars don't cover.

The exciton's radius is too small for the hydrogen model, so its binding is only a rough size.

Local fields differ between the axes, so they can change the birefringence by far more than its error bar here. A self-consistent response to a field includes them, and this spectrum doesn't.

Gaussians at a few k-points give the absorption just above the edge as separate bumps, and what they spill under the least direct gap is cut from ε₂ but kept in ε₁. So the onset and any thin film's efficiency are rough.



Further known sources of error: the limited number of empty bands.

## Carrier masses of K3Na7Li8Si6O3F36 (S18)

The bands are VASP's, in r²SCAN, with a Hubbard U where the polymorph has one.

The values are those of state S18, which stands for the polymorph.

### The bands

The cell, in Å, is the one relaxed in r²SCAN+rVV10, with 63 atoms. Tensors below are in its Cartesian frame, directions in square brackets are the nearest short multiples of its vectors, within 8°, and k-points are fractions of its reciprocal vectors.

```
    7.4281     0.0174     0.0067
   -0.5018    10.3907     0.0018
   -1.4923    -5.1814     9.4041
```

The density was found in r²SCAN without spin–orbit coupling, in VASP, with plane waves to 500 eV on a 4×3×3 mesh. rVV10, which serves the forces, is left out.

VASP printed these iterations, with the energy, its change and the residuals:

```
       N       E                     dE             d eps       ncg     rms          rms(c)
DAV:   1    -0.468659692688E+03   -0.46866E+03   -0.10493E+01 12752   0.143E+01    0.550E+00
DAV:   2    -0.468574152263E+03    0.85540E-01   -0.89434E-01 13744   0.557E+00    0.443E+00
DAV:   3    -0.468553837887E+03    0.20314E-01   -0.23618E-01 15632   0.206E+00    0.145E+00
DAV:   4    -0.468550495612E+03    0.33423E-02   -0.33536E-02 15376   0.824E-01    0.458E-01
DAV:   5    -0.468548709468E+03    0.17861E-02   -0.37152E-03 15160   0.282E-01    0.102E-01
DAV:   6    -0.468548373754E+03    0.33571E-03   -0.98045E-04 12976   0.149E-01    0.880E-02
DAV:   7    -0.468547975828E+03    0.39793E-03   -0.15761E-04  8456   0.134E-01    0.201E-02
DAV:   8    -0.468547793313E+03    0.18252E-03   -0.65145E-04 11888   0.114E-01    0.322E-02
DAV:   9    -0.468547805190E+03   -0.11877E-04   -0.26438E-04  8320   0.715E-02    0.133E-02
DAV:  10    -0.468547816148E+03   -0.10958E-04   -0.47715E-05  6240   0.467E-02
   1 F= -.46854782E+03 E0= -.46854782E+03  d E =-.114303E-17
```

Transport needs the bands' slopes within a few kT of each edge, which a uniform mesh smooths over where a valley is narrow. So the levels were found on a 6×6×6 mesh, and its spacing was then halved, up to three times, wherever a band bends sharply near an edge. That gave 155 distinct k-points, 112 of them on the uniform mesh. 7 valence and 3 conduction bands come within 1.2 eV of the edges, and BoltzTraP2 fitted each by a Fourier series that reaches 104 Å in real space. The density, the levels and the fit took 9248 s on 16 CPUs (AMD EPYC).

These are the levels in eV that VASP returned at those k-points, beginning with the nearest to either edge. V1 is the highest valence level and C1 the lowest conduction level.

| k | V3 | V2 | V1 | C1 | C2 | C3 |
| --- | --- | --- | --- | --- | --- | --- |
| (0, 0, 0) | −0.1673 | −0.0479 | 0.1195 | 6.8212 | 8.4682 | 8.8494 |
| (0, 0, 0.083) | −0.1673 | −0.0481 | 0.1195 | 6.8402 | 8.4281 | 8.7434 |
| (0, 0.083, −0.083) | −0.1674 | −0.0480 | 0.1195 | 6.8414 | 8.4213 | 8.8244 |
| (0, 0.083, 0) | −0.1672 | −0.0480 | 0.1194 | 6.8412 | 8.4362 | 8.7560 |
| (0, 0.083, −0.167) | −0.1675 | −0.0482 | 0.1194 | 6.8792 | 8.3385 | 8.6736 |
| (0, 0, 0.167) | −0.1674 | −0.0485 | 0.1193 | 6.8964 | 8.3014 | 8.6127 |
| (0, 0.167, −0.167) | −0.1675 | −0.0480 | 0.1193 | 6.9013 | 8.2977 | 8.7153 |
| (0, 0.083, −0.25) | −0.1676 | −0.0487 | 0.1193 | 6.9531 | 8.1917 | 8.5287 |
| (0, 0.083, 0.083) | −0.1673 | −0.0483 | 0.1192 | 6.8786 | 8.3798 | 8.5794 |
| (0, 0.167, −0.25) | −0.1677 | −0.0482 | 0.1192 | 6.9569 | 8.2028 | 8.5270 |
| (0, 0.167, −0.083) | −0.1673 | −0.0478 | 0.1192 | 6.8823 | 8.3469 | 8.7516 |
| (0, 0, 0.25) | −0.1675 | −0.0490 | 0.1191 | 6.9875 | 8.1091 | 8.5289 |
| (0, 0.167, 0) | −0.1672 | −0.0480 | 0.1190 | 6.9004 | 8.3303 | 8.6208 |
| (0, 0.167, −0.333) | −0.1679 | −0.0487 | 0.1190 | 7.0468 | 8.0741 | 8.3535 |
| (0, 0.083, 0.167) | −0.1673 | −0.0488 | 0.1189 | 6.9520 | 8.2303 | 8.4533 |
| (0, 0.25, −0.25) | −0.1677 | −0.0479 | 0.1189 | 6.9989 | 8.1197 | 8.5885 |
| (0, 0.25, −0.167) | −0.1675 | −0.0477 | 0.1189 | 6.9619 | 8.1989 | 8.5949 |
| (0, 0, 0.333) | −0.1676 | −0.0495 | 0.1188 | 7.1096 | 7.8972 | 8.4759 |
| (0, 0.167, 0.083) | −0.1671 | −0.0483 | 0.1188 | 6.9550 | 8.2692 | 8.4201 |
| (0, 0.25, −0.083) | −0.1672 | −0.0478 | 0.1188 | 6.9612 | 8.2110 | 8.5814 |
| (0, 0.333, −0.333) | −0.1680 | −0.0479 | 0.1187 | 7.1307 | 7.9115 | 8.5020 |
| (0, 0, 0.5) | −0.1676 | −0.0499 | 0.1185 | 7.3531 | 7.5753 | 8.4345 |
| (0, 0.167, 0.167) | −0.1671 | −0.0487 | 0.1185 | 7.0438 | 8.1570 | 8.2462 |
| (0, 0.167, 0.5) | −0.1678 | −0.0494 | 0.1185 | 7.3071 | 7.7298 | 8.1716 |
| (0, 0.25, 0) | −0.1670 | −0.0480 | 0.1185 | 6.9964 | 8.1509 | 8.5309 |
| (0, 0.333, 0.5) | −0.1682 | −0.0484 | 0.1184 | 7.3292 | 7.7395 | 8.1452 |
| (0, 0.333, −0.167) | −0.1674 | −0.0477 | 0.1184 | 7.0587 | 8.0714 | 8.3993 |
| (0, 0.5, 0.5) | −0.1682 | −0.0478 | 0.1184 | 7.4373 | 7.5336 | 8.4376 |
| (0, 0.167, 0.333) | −0.1674 | −0.0495 | 0.1183 | 7.3009 | 7.7511 | 8.1486 |
| (0, 0.5, 0.333) | −0.1678 | −0.0478 | 0.1182 | 7.3474 | 7.7161 | 8.1674 |
| (0, 0.333, 0.333) | −0.1675 | −0.0486 | 0.1180 | 7.5165 | 7.6906 | 7.8688 |
| (0, 0.333, 0) | −0.1669 | −0.0480 | 0.1179 | 7.1245 | 7.9396 | 8.4780 |
| (0, 0.333, 0.167) | −0.1669 | −0.0485 | 0.1177 | 7.3117 | 7.7946 | 8.1030 |
| (0, 0.5, 0.167) | −0.1670 | −0.0479 | 0.1176 | 7.3348 | 7.7442 | 8.1560 |
| (0, 0.5, 0) | −0.1667 | −0.0480 | 0.1174 | 7.3796 | 7.6091 | 8.4392 |
| (0.083, 0, 0) | −0.1687 | −0.0480 | 0.1158 | 6.8518 | 8.4769 | 8.8492 |
| (0.083, 0, −0.083) | −0.1690 | −0.0479 | 0.1158 | 6.8623 | 8.4521 | 8.7957 |
| (0.083, 0.083, −0.167) | −0.1691 | −0.0480 | 0.1157 | 6.8990 | 8.3671 | 8.7234 |
| (0.083, 0.083, −0.083) | −0.1688 | −0.0479 | 0.1157 | 6.8697 | 8.4341 | 8.8455 |
| (0.083, 0, 0.083) | −0.1686 | −0.0483 | 0.1156 | 6.8788 | 8.4233 | 8.7153 |
| (0.083, 0, −0.167) | −0.1692 | −0.0481 | 0.1156 | 6.9099 | 8.3460 | 8.6596 |
| (0.083, 0.083, 0) | −0.1685 | −0.0481 | 0.1156 | 6.8778 | 8.4362 | 8.7252 |
| (0.083, 0.083, −0.25) | −0.1694 | −0.0483 | 0.1156 | 6.9646 | 8.2388 | 8.5665 |
| (0.083, −0.083, 0) | −0.1689 | −0.0479 | 0.1156 | 6.8654 | 8.4556 | 8.8078 |
| (0.083, −0.083, 0.083) | −0.1688 | −0.0481 | 0.1156 | 6.8739 | 8.4282 | 8.8128 |
| (0.083, 0.167, −0.25) | −0.1693 | −0.0480 | 0.1155 | 6.9743 | 8.2300 | 8.5832 |
| (0.083, 0.167, −0.167) | −0.1689 | −0.0479 | 0.1155 | 6.9271 | 8.3152 | 8.7573 |
| (0.083, −0.083, 0.167) | −0.1687 | −0.0485 | 0.1155 | 6.9194 | 8.3325 | 8.6578 |
| (0.083, −0.083, −0.083) | −0.1691 | −0.0480 | 0.1155 | 6.8943 | 8.4131 | 8.6425 |
| (0.083, 0, 0.167) | −0.1685 | −0.0488 | 0.1154 | 6.9423 | 8.2826 | 8.5954 |
| (0.083, 0, −0.25) | −0.1694 | −0.0486 | 0.1154 | 6.9929 | 8.1688 | 8.5641 |
| (0.083, 0.083, 0.083) | −0.1683 | −0.0485 | 0.1154 | 6.9228 | 8.3691 | 8.5477 |
| (0.083, 0.167, −0.083) | −0.1685 | −0.0480 | 0.1154 | 6.9164 | 8.3504 | 8.7372 |
| (0.083, −0.167, 0.167) | −0.1690 | −0.0480 | 0.1154 | 6.9352 | 8.3063 | 8.6960 |
| (0.083, −0.167, 0) | −0.1689 | −0.0477 | 0.1153 | 6.9181 | 8.3638 | 8.6763 |
| (0.083, −0.167, 0.083) | −0.1689 | −0.0478 | 0.1153 | 6.9082 | 8.3663 | 8.7917 |
| (0.083, −0.083, −0.167) | −0.1691 | −0.0483 | 0.1153 | 6.9594 | 8.2835 | 8.5059 |
| (0.083, 0.167, 0) | −0.1682 | −0.0483 | 0.1152 | 6.9424 | 8.3217 | 8.5935 |
| (0.083, 0.25, −0.25) | −0.1691 | −0.0479 | 0.1152 | 7.0221 | 8.1429 | 8.6176 |
| (0.083, −0.25, 0.167) | −0.1691 | −0.0476 | 0.1151 | 6.9893 | 8.2148 | 8.6328 |
| (0.083, −0.167, −0.083) | −0.1690 | −0.0480 | 0.1150 | 6.9643 | 8.3103 | 8.4849 |
| (0.083, 0.25, −0.083) | −0.1682 | −0.0481 | 0.1149 | 7.0004 | 8.2047 | 8.5889 |
| (0.083, −0.25, 0) | −0.1689 | −0.0476 | 0.1148 | 7.0076 | 8.1978 | 8.5754 |
| (0.167, 0, 0) | −0.1725 | −0.0481 | 0.1054 | 6.9416 | 8.4988 | 8.8506 |
| (0.167, 0, −0.167) | −0.1733 | −0.0478 | 0.1054 | 6.9823 | 8.4073 | 8.7346 |
| (0.167, 0.167, −0.167) | −0.1725 | −0.0479 | 0.1053 | 7.0111 | 8.3542 | 8.7997 |
| (0.167, 0.167, −0.333) | −0.1737 | −0.0479 | 0.1052 | 7.1219 | 8.1791 | 8.4884 |
| (0.167, 0, 0.167) | −0.1719 | −0.0490 | 0.1051 | 7.0450 | 8.2936 | 8.6001 |
| (0.167, 0, −0.333) | −0.1736 | −0.0485 | 0.1051 | 7.1610 | 8.0628 | 8.5575 |
| (0.167, −0.167, 0) | −0.1730 | −0.0475 | 0.1050 | 6.9943 | 8.4168 | 8.7536 |
| (0.167, −0.167, 0.167) | −0.1726 | −0.0481 | 0.1050 | 7.0268 | 8.3401 | 8.7074 |
| (0.167, 0.167, 0) | −0.1716 | −0.0485 | 0.1049 | 7.0413 | 8.3369 | 8.5969 |
| (0.167, 0, 0.333) | −0.1722 | −0.0495 | 0.1048 | 7.2738 | 7.8957 | 8.5024 |
| (0.167, 0.333, −0.333) | −0.1729 | −0.0479 | 0.1048 | 7.2265 | 8.0045 | 8.5516 |
| (0.167, −0.167, 0.333) | −0.1723 | −0.0492 | 0.1048 | 7.1957 | 8.0859 | 8.3932 |
| (0.167, 0, 0.5) | −0.1731 | −0.0492 | 0.1047 | 7.4215 | 7.7024 | 8.4895 |
| (0.167, 0.167, 0.5) | −0.1739 | −0.0483 | 0.1047 | 7.3535 | 7.8894 | 8.2433 |
| (0.167, −0.167, −0.167) | −0.1731 | −0.0480 | 0.1047 | 7.1032 | 8.2878 | 8.3995 |
| (0.167, 0.333, 0.5) | −0.1739 | −0.0476 | 0.1046 | 7.3935 | 7.8267 | 8.3134 |
| (0.167, −0.333, 0.167) | −0.1732 | −0.0471 | 0.1045 | 7.1557 | 8.1500 | 8.5105 |
| (0.167, −0.333, 0.333) | −0.1730 | −0.0481 | 0.1045 | 7.2547 | 7.9748 | 8.5075 |
| (0.167, −0.167, 0.5) | −0.1723 | −0.0496 | 0.1045 | 7.4518 | 7.7535 | 8.2639 |
| (0.167, 0.167, 0.167) | −0.1719 | −0.0489 | 0.1044 | 7.2066 | 8.1517 | 8.2502 |
| (0.167, 0.167, 0.333) | −0.1730 | −0.0487 | 0.1044 | 7.4589 | 7.7794 | 8.1845 |
| (0.167, 0.333, −0.167) | −0.1717 | −0.0482 | 0.1044 | 7.1856 | 8.1080 | 8.4595 |
| (0.167, 0.5, 0.5) | −0.1732 | −0.0480 | 0.1044 | 7.5373 | 7.6272 | 8.4631 |
| (0.167, −0.167, −0.333) | −0.1727 | −0.0490 | 0.1044 | 7.3326 | 7.9154 | 8.2656 |
| (0.167, −0.333, 0.5) | −0.1723 | −0.0490 | 0.1043 | 7.4686 | 7.8190 | 8.1433 |
| (0.167, 0.5, 0.333) | −0.1737 | −0.0472 | 0.1042 | 7.4424 | 7.7722 | 8.3256 |
| (0.167, 0.333, 0.333) | −0.1737 | −0.0476 | 0.1041 | 7.6100 | 7.7425 | 7.9977 |
| (0.167, 0.5, −0.333) | −0.1721 | −0.0485 | 0.1041 | 7.4568 | 7.8240 | 8.1761 |
| (0.167, −0.333, 0) | −0.1728 | −0.0472 | 0.1041 | 7.1903 | 8.0810 | 8.5658 |
| (0.167, 0.333, 0) | −0.1715 | −0.0483 | 0.1039 | 7.2759 | 7.9538 | 8.4873 |
| (0.167, −0.333, −0.333) | −0.1720 | −0.0490 | 0.1039 | 7.5699 | 7.8274 | 7.9548 |
| (0.167, −0.333, −0.167) | −0.1721 | −0.0482 | 0.1039 | 7.3493 | 7.9308 | 8.2525 |
| (0.167, 0.333, 0.167) | −0.1726 | −0.0479 | 0.1038 | 7.4701 | 7.8353 | 8.1177 |
| (0.167, 0.5, 0.167) | −0.1732 | −0.0471 | 0.1038 | 7.4069 | 7.8790 | 8.2083 |
| (0.167, 0.5, −0.167) | −0.1716 | −0.0484 | 0.1037 | 7.4602 | 7.7741 | 8.2810 |
| (0.167, 0.5, 0) | −0.1722 | −0.0477 | 0.1035 | 7.4619 | 7.7188 | 8.4835 |
| (0.333, 0, −0.167) | −0.1828 | −0.0477 | 0.0783 | 7.2820 | 8.4454 | 8.7267 |
| (0.333, 0, −0.333) | −0.1836 | −0.0474 | 0.0782 | 7.4170 | 8.2910 | 8.6856 |
| (0.333, 0, 0) | −0.1819 | −0.0485 | 0.0781 | 7.2726 | 8.3944 | 8.7139 |
| (0.333, 0.167, −0.333) | −0.1832 | −0.0477 | 0.0781 | 7.4022 | 8.3249 | 8.7132 |
| (0.333, 0, 0.5) | −0.1832 | −0.0479 | 0.0780 | 7.6398 | 8.0014 | 8.5605 |
| (0.333, 0, 0.167) | −0.1816 | −0.0489 | 0.0779 | 7.3890 | 8.3405 | 8.4765 |
| (0.333, 0, 0.333) | −0.1821 | −0.0486 | 0.0779 | 7.6017 | 8.0654 | 8.4496 |
| (0.333, 0.167, −0.167) | −0.1819 | −0.0483 | 0.0779 | 7.3282 | 8.3866 | 8.6819 |
| (0.333, 0.167, 0.5) | −0.1838 | −0.0474 | 0.0778 | 7.5886 | 8.1309 | 8.4788 |
| (0.333, −0.167, 0) | −0.1828 | −0.0476 | 0.0778 | 7.2998 | 8.4589 | 8.7077 |
| (0.333, −0.167, −0.167) | −0.1831 | −0.0472 | 0.0778 | 7.3706 | 8.4401 | 8.6492 |
| (0.333, 0.167, 0) | −0.1814 | −0.0486 | 0.0777 | 7.3799 | 8.3298 | 8.6609 |
| (0.333, 0.167, 0.333) | −0.1831 | −0.0474 | 0.0777 | 7.7408 | 7.9983 | 8.3469 |
| (0.333, −0.167, 0.167) | −0.1820 | −0.0485 | 0.0777 | 7.3556 | 8.4015 | 8.5673 |
| (0.333, −0.167, 0.5) | −0.1820 | −0.0487 | 0.0777 | 7.7218 | 7.9804 | 8.4736 |
| (0.333, −0.167, −0.333) | −0.1829 | −0.0479 | 0.0777 | 7.5539 | 8.1945 | 8.4960 |
| (0.333, 0.167, 0.167) | −0.1819 | −0.0482 | 0.0776 | 7.5442 | 8.2566 | 8.3645 |
| (0.333, −0.167, 0.333) | −0.1816 | −0.0490 | 0.0776 | 7.5266 | 8.2218 | 8.4885 |
| (0.333, 0.333, 0.5) | −0.1833 | −0.0476 | 0.0775 | 7.6452 | 8.0457 | 8.5656 |
| (0.333, 0.333, −0.333) | −0.1821 | −0.0483 | 0.0774 | 7.5164 | 8.2030 | 8.6160 |
| (0.333, 0.333, 0.333) | −0.1836 | −0.0469 | 0.0773 | 7.8361 | 7.9505 | 8.3003 |
| (0.333, 0.333, −0.167) | −0.1813 | −0.0484 | 0.0772 | 7.5020 | 8.2315 | 8.6301 |
| (0.333, −0.333, 0) | −0.1831 | −0.0468 | 0.0772 | 7.4562 | 8.3172 | 8.7087 |
| (0.333, −0.333, 0.167) | −0.1829 | −0.0473 | 0.0772 | 7.4517 | 8.3210 | 8.6289 |
| (0.333, −0.333, 0.333) | −0.1822 | −0.0485 | 0.0772 | 7.5645 | 8.1720 | 8.5943 |
| (0.333, −0.333, 0.5) | −0.1816 | −0.0489 | 0.0772 | 7.7624 | 8.0410 | 8.3210 |
| (0.333, 0.5, 0.333) | −0.1832 | −0.0473 | 0.0771 | 7.7138 | 7.9832 | 8.5558 |
| (0.333, 0.5, 0.5) | −0.1822 | −0.0483 | 0.0771 | 7.8028 | 7.8835 | 8.5652 |
| (0.333, −0.333, −0.333) | −0.1818 | −0.0484 | 0.0771 | 7.7639 | 8.1145 | 8.2137 |
| (0.333, −0.333, −0.167) | −0.1825 | −0.0474 | 0.0771 | 7.5746 | 8.2030 | 8.4875 |
| (0.333, 0.333, 0.167) | −0.1829 | −0.0470 | 0.0770 | 7.7619 | 8.0454 | 8.3001 |
| (0.333, 0.5, 0.167) | −0.1833 | −0.0466 | 0.0770 | 7.6570 | 8.1223 | 8.4300 |
| (0.333, 0.333, 0) | −0.1817 | −0.0479 | 0.0769 | 7.5986 | 8.1132 | 8.5808 |
| (0.333, 0.5, −0.333) | −0.1814 | −0.0487 | 0.0769 | 7.7338 | 8.0527 | 8.3595 |
| (0.333, 0.5, 0) | −0.1825 | −0.0470 | 0.0768 | 7.6917 | 8.0104 | 8.6131 |
| (0.333, 0.5, −0.167) | −0.1816 | −0.0480 | 0.0768 | 7.7308 | 7.9886 | 8.5112 |
| (0.5, 0, 0.5) | −0.1878 | −0.0472 | 0.0652 | 7.8885 | 8.0852 | 8.5780 |
| (0.5, 0, 0.333) | −0.1874 | −0.0476 | 0.0651 | 7.7667 | 8.1916 | 8.4303 |
| (0.5, 0, 0) | −0.1862 | −0.0486 | 0.0650 | 7.6171 | 8.0084 | 8.7397 |
| (0.5, 0, 0.167) | −0.1868 | −0.0484 | 0.0649 | 7.6541 | 8.0767 | 8.6102 |
| (0.5, 0.167, 0.5) | −0.1875 | −0.0476 | 0.0649 | 7.8933 | 8.1465 | 8.5246 |
| (0.5, 0.167, 0.167) | −0.1873 | −0.0473 | 0.0648 | 7.7286 | 8.1999 | 8.5616 |
| (0.5, 0.167, 0.333) | −0.1877 | −0.0471 | 0.0648 | 7.8624 | 8.1923 | 8.5361 |
| (0.5, 0.167, −0.333) | −0.1868 | −0.0484 | 0.0648 | 7.7549 | 8.1828 | 8.4601 |
| (0.5, 0.167, 0) | −0.1865 | −0.0481 | 0.0647 | 7.6629 | 8.0780 | 8.6878 |
| (0.5, 0.167, −0.167) | −0.1863 | −0.0486 | 0.0647 | 7.6726 | 8.0729 | 8.6252 |
| (0.5, 0.333, 0.167) | −0.1875 | −0.0467 | 0.0643 | 7.8698 | 8.3620 | 8.4183 |
| (0.5, 0.333, 0.333) | −0.1873 | −0.0473 | 0.0642 | 7.9830 | 8.2192 | 8.4533 |
| (0.5, 0.333, 0.5) | −0.1868 | −0.0483 | 0.0642 | 7.9455 | 8.2094 | 8.4652 |
| (0.5, 0.333, −0.333) | −0.1864 | −0.0486 | 0.0642 | 7.8314 | 8.2442 | 8.4051 |
| (0.5, 0.333, −0.167) | −0.1865 | −0.0480 | 0.0642 | 7.7759 | 8.2017 | 8.5069 |
| (0.5, 0.333, 0) | −0.1871 | −0.0471 | 0.0641 | 7.7887 | 8.2695 | 8.4670 |
| (0.5, 0.5, 0) | −0.1873 | −0.0466 | 0.0639 | 7.8967 | 8.2961 | 8.4741 |
| (0.5, 0.5, 0.167) | −0.1872 | −0.0471 | 0.0639 | 7.9111 | 8.3305 | 8.4336 |
| (0.5, 0.5, 0.333) | −0.1866 | −0.0481 | 0.0639 | 7.9609 | 8.2538 | 8.4362 |
| (0.5, 0.5, 0.5) | −0.1864 | −0.0486 | 0.0639 | 8.0184 | 8.1511 | 8.4876 |

BoltzTraP2 returned 0.1195 eV for the valence band's top and 6.8212 eV for the conduction band's bottom. Their difference is a gap of 6.702 eV, against 6.582 eV in the run that relaxed the cell, which had rVV10 and other settings. A semilocal gap is too narrow, and a hybrid functional widens it by mixing in exact exchange. In separate runs in our DFT code, the dielectric-dependent hybrid of r²SCAN made this state's gap 5.241 eV wider than r²SCAN did, so for transport the two sides were moved that much further apart. That matters only for carriers that heat excites across it, and leaves the masses as they are.

A series can swing between its points, so 28 further k-points beside the edges were calculated and kept out of the fit:

| k | V1 calculated | V1 fitted | C1 calculated | C1 fitted |
| --- | --- | --- | --- | --- |
| (0.005, −0.012, −0.007) | 0.1195 | 0.1195 | 6.8220 | 6.8220 |
| (−0.026, −0.009, 0.019) | 0.1192 | 0.1191 | 6.8246 | 6.8245 |
| (−0.016, 0.032, −0.047) | 0.1194 | 0.1194 | 6.8278 | 6.8277 |
| (−0.068, 0.059, 0.038) | 0.1169 | 0.1169 | 6.8548 | 6.8546 |
| (0.005, −0.012, 0.159) | 0.1193 | 0.1193 | 6.8865 | 6.8864 |
| (−0.026, −0.009, 0.185) | 0.1189 | 0.1189 | 6.9074 | 6.9075 |
| (−0.016, 0.032, 0.12) | 0.1192 | 0.1192 | 6.8715 | 6.8714 |
| (−0.068, 0.059, 0.205) | 0.1165 | 0.1165 | 6.9744 | 6.9742 |
| (0.005, −0.012, 0.326) | 0.1189 | 0.1188 | 7.0908 | 7.0896 |
| (−0.026, −0.009, 0.352) | 0.1184 | 0.1184 | 7.1268 | 7.1305 |
| (−0.016, 0.032, 0.286) | 0.1187 | 0.1187 | 7.0579 | 7.0565 |
| (−0.068, 0.059, 0.371) | 0.1161 | 0.1160 | 7.2202 | 7.2332 |
| (0.005, −0.012, 0.493) | 0.1185 | 0.1185 | 7.3502 | 7.3508 |
| (−0.026, −0.009, −0.481) | 0.1182 | 0.1181 | 7.3538 | 7.3513 |
| (−0.016, 0.032, 0.453) | 0.1184 | 0.1184 | 7.3309 | 7.3350 |
| (−0.068, 0.059, −0.462) | 0.1161 | 0.1160 | 7.3264 | 7.3275 |
| (0.005, 0.155, −0.007) | 0.1191 | 0.1191 | 6.8876 | 6.8875 |
| (−0.026, 0.158, 0.019) | 0.1187 | 0.1186 | 6.9000 | 6.8999 |
| (−0.016, 0.199, −0.047) | 0.1188 | 0.1188 | 6.9136 | 6.9137 |
| (−0.068, 0.226, 0.038) | 0.1160 | 0.1160 | 6.9935 | 6.9931 |
| (0.005, 0.155, −0.174) | 0.1193 | 0.1193 | 6.8992 | 6.8991 |
| (−0.026, 0.158, −0.148) | 0.1189 | 0.1189 | 6.8931 | 6.8928 |
| (−0.016, 0.199, −0.214) | 0.1190 | 0.1190 | 6.9454 | 6.9460 |
| (−0.068, 0.226, −0.129) | 0.1164 | 0.1164 | 6.9496 | 6.9497 |
| (0.171, −0.012, −0.007) | 0.1047 | 0.1047 | 6.9461 | 6.9456 |
| (0.14, −0.009, 0.019) | 0.1092 | 0.1092 | 6.9100 | 6.9111 |
| (0.15, 0.032, −0.047) | 0.1078 | 0.1079 | 6.9204 | 6.9213 |
| (0.099, 0.059, 0.038) | 0.1141 | 0.1141 | 6.8930 | 6.8935 |

Over all the bands, weighted by how near each level is to its edge, the root mean square miss is 0.4 meV. The series doesn't overshoot the calculated edges.

### Valleys and band edges

A valley is a minimum of a band's distance from the gap. Minima with a barrier of under 15 meV between them count as one valley, which is placed at a point of symmetry if it holds one, and its depth is that of its lowest point. These lie within 0.3 eV of their edge. Copies are those that symmetry makes, less any that are joined in that way, and more copies or bands hold more carriers at the same energy.

| Carriers | k | Depth (eV) | Copies | Bands |
| --- | --- | --- | --- | --- |
| holes | (0, 0, 0) | 0.000 | 1 | 1 |
| holes | (0.5, 0.5, 0) | 0.166 | 1 | 1 |
| holes | (0, 0.5, 0) | 0.286 | 1 | 1 |
| electrons | (0, 0, 0) | 0.000 | 1 | 1 |

The highest valence band is 0.06 eV wide among the calculated points, and the lowest conduction band 1.20 eV.

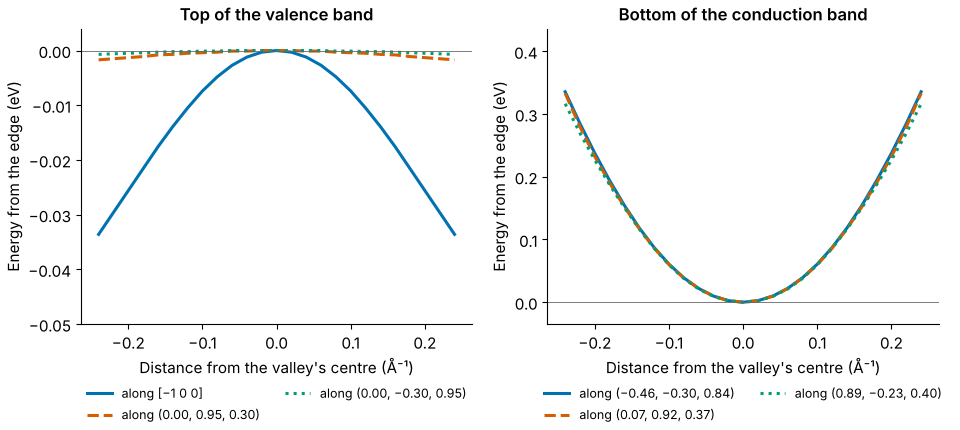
The interpolated bands of K3Na7Li8Si6O3F36 (S18) near each edge, in r²SCAN, along the three principal axes of that side's conductivity. Thick lines are the band at the edge, and thin ones any of the next three that come into view. The two panels have their own scales.

The band at the holes' edge, in eV from that edge, through k = (0, 0, 0):

| Distance (Å⁻¹) | Along [−1 0 0] | Along (0.00, 0.95, 0.30) | Along (0.00, −0.30, 0.95) |
| --- | --- | --- | --- |
| −0.24 | −0.0336 | −0.0017 | −0.0007 |
| −0.22 | −0.0296 | −0.0015 | −0.0006 |
| −0.20 | −0.0256 | −0.0013 | −0.0005 |
| −0.18 | −0.0216 | −0.0011 | −0.0004 |
| −0.16 | −0.0176 | −0.0008 | −0.0003 |
| −0.14 | −0.0139 | −0.0007 | −0.0002 |
| −0.12 | −0.0105 | −0.0005 | −0.0002 |
| −0.10 | −0.0074 | −0.0004 | −0.0001 |
| −0.08 | −0.0048 | −0.0003 | −0.0001 |
| −0.06 | −0.0027 | −0.0001 | 0.0000 |
| −0.04 | −0.0012 | −0.0001 | 0.0000 |
| −0.02 | −0.0003 | 0.0000 | 0.0000 |
| 0.00 | 0.0000 | 0.0000 | 0.0000 |
| 0.02 | −0.0003 | 0.0000 | 0.0000 |
| 0.04 | −0.0012 | −0.0001 | 0.0000 |
| 0.06 | −0.0027 | −0.0001 | 0.0000 |
| 0.08 | −0.0048 | −0.0003 | −0.0001 |
| 0.10 | −0.0074 | −0.0004 | −0.0001 |
| 0.12 | −0.0105 | −0.0005 | −0.0002 |
| 0.14 | −0.0139 | −0.0007 | −0.0002 |
| 0.16 | −0.0176 | −0.0008 | −0.0003 |
| 0.18 | −0.0216 | −0.0011 | −0.0004 |
| 0.20 | −0.0256 | −0.0013 | −0.0005 |
| 0.22 | −0.0296 | −0.0015 | −0.0006 |
| 0.24 | −0.0336 | −0.0017 | −0.0007 |

Its rise is its mean move away from the gap at ±0.04 Å⁻¹, and a parabola has m/mₑ = 3.81 eV Å² × k² over that rise. These masses are the fitted series' at this one point, and the next section's average over all the warm carriers.

| Along | Rise (meV) | Mass (mₑ) |
| --- | --- | --- |
| [−1 0 0] | 1.20 | 5.1 |
| (0.00, 0.95, 0.30) | 0.10 | flat |
| (0.00, −0.30, 0.95) | 0.00 | flat |

The band at the electrons' edge, in eV from that edge, through k = (0, 0, 0):

| Distance (Å⁻¹) | Along (−0.46, −0.30, 0.84) | Along (0.07, 0.92, 0.37) | Along (0.89, −0.23, 0.40) |
| --- | --- | --- | --- |
| −0.24 | 0.3355 | 0.3330 | 0.3165 |
| −0.22 | 0.2848 | 0.2796 | 0.2694 |
| −0.20 | 0.2375 | 0.2322 | 0.2266 |
| −0.18 | 0.1939 | 0.1900 | 0.1872 |
| −0.16 | 0.1541 | 0.1518 | 0.1506 |
| −0.14 | 0.1184 | 0.1170 | 0.1168 |
| −0.12 | 0.0872 | 0.0862 | 0.0862 |
| −0.10 | 0.0607 | 0.0599 | 0.0597 |
| −0.08 | 0.0389 | 0.0384 | 0.0379 |
| −0.06 | 0.0220 | 0.0217 | 0.0211 |
| −0.04 | 0.0098 | 0.0097 | 0.0093 |
| −0.02 | 0.0025 | 0.0024 | 0.0023 |
| 0.00 | 0.0000 | 0.0000 | 0.0000 |
| 0.02 | 0.0025 | 0.0024 | 0.0023 |
| 0.04 | 0.0098 | 0.0097 | 0.0093 |
| 0.06 | 0.0220 | 0.0217 | 0.0211 |
| 0.08 | 0.0389 | 0.0384 | 0.0379 |
| 0.10 | 0.0607 | 0.0599 | 0.0597 |
| 0.12 | 0.0872 | 0.0862 | 0.0862 |
| 0.14 | 0.1184 | 0.1170 | 0.1168 |
| 0.16 | 0.1541 | 0.1518 | 0.1506 |
| 0.18 | 0.1939 | 0.1900 | 0.1872 |
| 0.20 | 0.2375 | 0.2322 | 0.2266 |
| 0.22 | 0.2848 | 0.2796 | 0.2694 |
| 0.24 | 0.3355 | 0.3330 | 0.3165 |

Its rises and masses are found in the same way.

| Along | Rise (meV) | Mass (mₑ) |
| --- | --- | --- |
| (−0.46, −0.30, 0.84) | 9.80 | 0.62 |
| (0.07, 0.92, 0.37) | 9.70 | 0.63 |
| (0.89, −0.23, 0.40) | 9.30 | 0.66 |

### Effective masses

The mass that counts for conduction averages over every valley and band that the carriers occupy. With one time τ between collisions, σ = ne²τ/m, so the calculated σ/τ and n give the tensor 1/m without any knowledge of τ.

For holes at 300 K, BoltzTraP2 returned these densities and conductivities, with σ/τ in 10¹⁶ S/(m s):

| Fermi level into the band (eV) | Holes per cm³ | xx | xy | xz | yy | yz | zz |
| --- | --- | --- | --- | --- | --- | --- | --- |
| −0.300 | 1.09×10¹⁶ | 0.0028 | 0.0000 | 0.0000 | 0.0000 | 0.0000 | 0.0000 |
| −0.280 | 2.36×10¹⁶ | 0.0061 | 0.0000 | 0.0000 | 0.0000 | 0.0000 | 0.0000 |
| −0.260 | 5.12×10¹⁶ | 0.0132 | 0.0000 | 0.0000 | 0.0000 | 0.0000 | 0.0000 |
| −0.240 | 1.11×10¹⁷ | 0.0286 | 0.0001 | 0.0000 | 0.0000 | 0.0000 | 0.0000 |
| −0.220 | 2.40×10¹⁷ | 0.0620 | 0.0001 | 0.0001 | 0.0001 | 0.0000 | 0.0000 |
| −0.200 | 5.21×10¹⁷ | 0.1344 | 0.0003 | 0.0001 | 0.0002 | 0.0000 | 0.0001 |
| −0.180 | 1.13×10¹⁸ | 0.2912 | 0.0007 | 0.0003 | 0.0003 | 0.0001 | 0.0001 |
| −0.160 | 2.45×10¹⁸ | 0.6306 | 0.0014 | 0.0006 | 0.0007 | 0.0001 | 0.0003 |
| −0.140 | 5.29×10¹⁸ | 1.3637 | 0.0031 | 0.0013 | 0.0015 | 0.0003 | 0.0006 |
| −0.120 | 1.14×10¹⁹ | 2.9411 | 0.0067 | 0.0027 | 0.0033 | 0.0007 | 0.0013 |
| −0.100 | 2.46×10¹⁹ | 6.3058 | 0.0144 | 0.0058 | 0.0070 | 0.0014 | 0.0028 |
| −0.080 | 5.26×10¹⁹ | 13.3526 | 0.0305 | 0.0124 | 0.0148 | 0.0030 | 0.0060 |

Between those rows, the 1.0×10¹⁷ holes per cm³ of a net doping of 10¹⁷ have this σ/τ, in the same unit:

```
    0.025801     0.000059     0.000024
    0.000059     0.000029     0.000006
    0.000024     0.000006     0.000012
```

Dividing by ne²/mₑ = 0.2818, also in that unit, gives 1/m in 1/mₑ:

```
    0.09156     0.00021     0.00008
    0.00021     0.00010     0.00002
    0.00008     0.00002     0.00004
```

Its principal masses are 11 along [1 0 0], over 30 along (0.00, 0.95, 0.30) and over 30 along (0.00, −0.30, 0.95). The conductivity mass of grains side by side is their harmonic mean, 32.7 mₑ, which says only that the band is flat and its carriers are localised. The Fermi level lies 0.243 eV from the edge, inside the gap, where one parabolic band of free electrons would hold 2.10×10¹⁵ per cm³. The density-of-states mass is therefore (1.00×10¹⁷/2.10×10¹⁵)^(2/3) = 13.1 mₑ.

With four different tenths of the k-points left out of the fit, though never the two at the edges, the conductivity mass is 32.72, 32.71, 32.70 and 32.72. Its largest change, 0.011 mₑ, is taken as the error from the sampling.

For electrons at 300 K, BoltzTraP2 returned these densities and conductivities, with σ/τ in 10¹⁶ S/(m s):

| Fermi level into the band (eV) | Electrons per cm³ | xx | xy | xz | yy | yz | zz |
| --- | --- | --- | --- | --- | --- | --- | --- |
| −0.180 | 1.21×10¹⁶ | 0.0528 | 0.0002 | −0.0005 | 0.0530 | −0.0002 | 0.0535 |
| −0.160 | 2.61×10¹⁶ | 0.1144 | 0.0005 | −0.0011 | 0.1148 | −0.0005 | 0.1160 |
| −0.140 | 5.66×10¹⁶ | 0.2478 | 0.0010 | −0.0024 | 0.2486 | −0.0010 | 0.2512 |
| −0.120 | 1.22×10¹⁷ | 0.5362 | 0.0022 | −0.0052 | 0.5379 | −0.0022 | 0.5436 |
| −0.100 | 2.64×10¹⁷ | 1.1576 | 0.0047 | −0.0113 | 1.1613 | −0.0047 | 1.1736 |
| −0.080 | 5.68×10¹⁷ | 2.4883 | 0.0101 | −0.0243 | 2.4960 | −0.0102 | 2.5224 |
| −0.060 | 1.21×10¹⁸ | 5.2985 | 0.0216 | −0.0517 | 5.3145 | −0.0219 | 5.3705 |
| −0.040 | 2.53×10¹⁸ | 11.0735 | 0.0454 | −0.1081 | 11.1052 | −0.0463 | 11.2211 |
| −0.020 | 5.10×10¹⁸ | 22.3553 | 0.0924 | −0.2182 | 22.4147 | −0.0956 | 22.6439 |
| 0.000 | 9.75×10¹⁸ | 42.6612 | 0.1796 | −0.4162 | 42.7711 | −0.1898 | 43.1913 |
| +0.020 | 1.73×10¹⁹ | 75.4069 | 0.3268 | −0.7376 | 75.6375 | −0.3564 | 76.3317 |
| +0.040 | 2.81×10¹⁹ | 122.3270 | 0.5494 | −1.2126 | 122.9050 | −0.6213 | 123.9270 |
| +0.060 | 4.24×10¹⁹ | 182.9530 | 0.8516 | −1.8768 | 184.4270 | −0.9938 | 185.7860 |
| +0.080 | 5.98×10¹⁹ | 255.4630 | 1.2239 | −2.7804 | 258.8100 | −1.4529 | 260.5100 |
| +0.100 | 8.01×10¹⁹ | 337.7920 | 1.6344 | −3.9733 | 344.3950 | −1.9578 | 346.5220 |

Between those rows, the 1.0×10¹⁷ electrons per cm³ of a net doping of 10¹⁷ have this σ/τ, in the same unit:

```
    0.4382     0.0018    -0.0043
    0.0018     0.4396    -0.0018
   -0.0043    -0.0018     0.4442
```

Dividing by ne²/mₑ = 0.2818, also in that unit, gives 1/m in 1/mₑ:

```
    1.555     0.006    -0.015
    0.006     1.560    -0.006
   -0.015    -0.006     1.576
```

Its principal masses are 0.63 along (−0.46, −0.30, 0.84), 0.64 along (0.07, 0.93, 0.37) and 0.65 along (0.89, −0.23, 0.40). The conductivity mass of grains side by side is their harmonic mean, 0.639 mₑ. The Fermi level lies 0.125 eV from the edge, inside the gap, where one parabolic band of free electrons would hold 1.97×10¹⁷ per cm³. The density-of-states mass is therefore (1.00×10¹⁷/1.97×10¹⁷)^(2/3) = 0.636 mₑ.

With four different tenths of the k-points left out of the fit, though never the two at the edges, the conductivity mass is 0.6386, 0.6404, 0.6392 and 0.6384. Its largest change, 0.0011 mₑ, is taken as the error from the sampling. BoltzTraP2's four fits and sums, for both carriers, took 15 s on 4 CPUs (Intel Xeon @ 2.80GHz).

Hotter carriers reach further from the edge, where a band is no longer a parabola and other valleys begin:

| Carriers | T (K) | Lightest | Middle | Heaviest | Conductivity mass | Density-of-states mass |
| --- | --- | --- | --- | --- | --- | --- |
| holes | 300 | 10.9 | over 30 | over 30 | over 30 | 13.1 |
| holes | 600 | 21.4 | over 30 | over 30 | over 30 | 8.70 |
| holes | 900 | over 30 | over 30 | over 30 | over 30 | 6.91 |
| electrons | 300 | 0.630 | 0.642 | 0.647 | 0.639 | 0.636 |
| electrons | 600 | 0.646 | 0.657 | 0.672 | 0.658 | 0.643 |
| electrons | 900 | 0.661 | 0.675 | 0.695 | 0.677 | 0.651 |

### The undoped crystal

A band holds carriers as N = 2(m kT/2πħ²)^(3/2) levels at its edge would, with m the density-of-states mass above. Heat then excites nᵢ = √(N_c N_v) exp(−E_g/2kT) of each kind. The gap is 6.702 + 5.241 = 11.943 eV, with the correction from the dielectric-dependent hybrid of r²SCAN, and is kept at its value for atoms at rest. Hybrids differ in how much exact exchange they mix in, and so in the gap. In the calculation of this polymorph's optics, HSE06 widens it by 7.915 − 6.582 = 1.333 eV. That would multiply nᵢ at 300 K by exp((5.241 − 1.333) eV/2kT), which is about 6.7×10³², and shows how uncertain nᵢ is.

| T (K) | N_c (per cm³) | N_v (per cm³) | E_g/2kT | nᵢ (per cm³) | Fermi level above the valence top (eV) |
| --- | --- | --- | --- | --- | --- |
| 300 | 1.27×10¹⁹ | 1.19×10²¹ | 230.98 | 5.98×10⁻⁸¹ | 6.030 |
| 600 | 3.66×10¹⁹ | 1.82×10²¹ | 115.49 | 1.80×10⁻³⁰ | 6.072 |
| 900 | 6.85×10¹⁹ | 2.37×10²¹ | 76.99 | 1.47×10⁻¹³ | 6.109 |

### The Hall effect

With one kind of carrier alone, a Hall measurement gives n/r in place of the carriers' density n. With one time between collisions, the factor r is 1 for a single parabolic band, and departs from it where bands are warped or where light and heavy carriers conduct together. The sums were taken on a mesh of 75×55×55. For each carrier, S is the sum of v²(−∂f/∂E) along an axis, in 1/mₑ, and A is that of the slopes times the band's curvature in the plane of two axes, in 1/mₑ². For a field along axis 3, r₃ = A₁₂/(S₁S₂), and likewise for the others. None is given where the carriers would have to move along an axis with a mass over 3, since they would hop. A time that changes with energy would raise r. The fit and these sums took 6 s on 16 CPUs (AMD EPYC).

For electrons, axes 1, 2 and 3 lie along (0.45, 0.30, −0.84), (−0.03, −0.93, −0.35) and (0.89, −0.18, 0.41).

| T (K) | Per cm³ | S₁ | S₂ | S₃ | A₂₃ | A₁₃ | A₁₂ | r₁ | r₂ | r₃ |
| --- | --- | --- | --- | --- | --- | --- | --- | --- | --- | --- |
| 300 | 10¹⁷ | 1.588 | 1.558 | 1.547 | 2.411 | 2.456 | 2.475 | 1.00 | 1.00 | 1.00 |
| 300 | 10¹⁹ | 1.584 | 1.555 | 1.544 | 2.401 | 2.446 | 2.463 | 1.00 | 1.00 | 1.00 |
| 300 | 10²⁰ | 1.534 | 1.510 | 1.471 | 2.223 | 2.258 | 2.317 | 1.00 | 1.00 | 1.00 |
| 600 | 10¹⁷ | 1.548 | 1.523 | 1.490 | 2.272 | 2.309 | 2.359 | 1.00 | 1.00 | 1.00 |
| 600 | 10¹⁹ | 1.544 | 1.520 | 1.485 | 2.259 | 2.295 | 2.348 | 1.00 | 1.00 | 1.00 |
| 600 | 10²⁰ | 1.511 | 1.492 | 1.435 | 2.142 | 2.170 | 2.254 | 1.00 | 1.00 | 1.00 |
| 900 | 10¹⁷ | 1.506 | 1.485 | 1.442 | 2.147 | 2.177 | 2.242 | 1.00 | 1.00 | 1.00 |
| 900 | 10¹⁹ | 1.503 | 1.482 | 1.438 | 2.138 | 2.166 | 2.233 | 1.00 | 1.00 | 1.00 |
| 900 | 10²⁰ | 1.476 | 1.458 | 1.407 | 2.058 | 2.082 | 2.160 | 1.00 | 1.00 | 1.00 |

### Limits

A mass's error bar is its largest change when a tenth of the k-points is left out of the fit. That covers the sampling alone, and not the functional or the model. No Boltzmann mobility is given for holes. The holes' conductivity mass is over 3 electron masses, so they would go only about an atomic spacing between collisions, and band transport doesn't describe them. No Boltzmann mobility is given for electrons. It would need the static permittivity and the elastic constants of this cell from DFT. Whether the crystal can be doped is a question for its defects.

## Thermoelectric transport in K3Na7Li8Si6O3F36 (S18)

The bands are VASP's, in r²SCAN, with a Hubbard U where the polymorph has one.

The values are those of state S18, which stands for the polymorph. The bands, and any rates of scattering, are those of the calculation of the carriers.

### From the bands alone

The Seebeck coefficient S is the mean entropy that a carrier takes with it, over its charge. It depends on how the time between collisions changes with energy, and not on its size, so with few carriers, all of one kind, the bands nearly settle it. Rigid bands are filled to each doping. Two simple models show how much it hangs on the scattering: one time for all carriers, and a rate in proportion to the density of states, as sound waves give. σ/τ is the conductivity for each second of that one time. A mean S is tr(σS)/tr σ, in which each direction counts by its conductivity, so off-diagonal terms can put it outside the three entries shown. The second model's rate can turn the sign of S, which is that model's doing and no prediction. Where heat excites about as many carriers as the doping gives, electrons and holes cancel in S, which then hangs on the gap and on the ratio of their times.

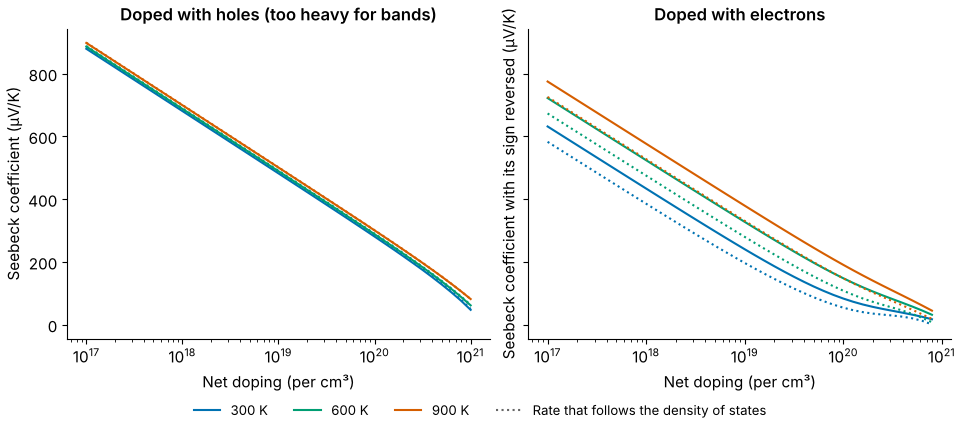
The Seebeck coefficient of K3Na7Li8Si6O3F36 (S18) from its bands alone, for grains side by side. Solid lines give every carrier the same time between collisions, and dotted ones a rate of scattering in proportion to the density of states. Where the carriers are too heavy for bands, the values are only formal.

With holes, which are too heavy for band transport, so that these are formal values, BoltzTraP2's sums give the following, with S in μV/K:

| T (K) | Net doping per cm³ | Fermi level into the band (eV) | S xx | S yy | S zz | Mean S | Mean S in the second model | σ/τ (S/(m s)) |
| --- | --- | --- | --- | --- | --- | --- | --- | --- |
| 300 | 10¹⁷ | −0.243 | +879 | +862 | +846 | +879 | +884 | 8.61×10¹³ |
| 300 | 3×10¹⁷ | −0.214 | +785 | +767 | +751 | +785 | +789 | 2.58×10¹⁴ |
| 300 | 10¹⁸ | −0.183 | +681 | +663 | +647 | +681 | +685 | 8.61×10¹⁴ |
| 300 | 3×10¹⁸ | −0.155 | +586 | +568 | +552 | +586 | +591 | 2.58×10¹⁵ |
| 300 | 10¹⁹ | −0.123 | +482 | +465 | +449 | +482 | +487 | 8.59×10¹⁵ |
| 300 | 3×10¹⁹ | −0.095 | +387 | +370 | +353 | +387 | +391 | 2.56×10¹⁶ |
| 300 | 10²⁰ | −0.063 | +281 | +264 | +248 | +281 | +285 | 8.35×10¹⁶ |
| 300 | 3×10²⁰ | −0.031 | +180 | +166 | +148 | +180 | +184 | 2.34×10¹⁷ |
| 300 | 10²¹ | +0.012 | +47 | +46 | +34 | +47 | +50 | 5.70×10¹⁷ |
| 600 | 10¹⁷ | −0.507 | +886 | +939 | +932 | +886 | +888 | 4.39×10¹³ |
| 600 | 3×10¹⁷ | −0.450 | +792 | +844 | +837 | +792 | +794 | 1.32×10¹⁴ |
| 600 | 10¹⁸ | −0.388 | +688 | +740 | +733 | +688 | +690 | 4.39×10¹⁴ |
| 600 | 3×10¹⁸ | −0.331 | +593 | +646 | +639 | +593 | +595 | 1.32×10¹⁵ |
| 600 | 10¹⁹ | −0.269 | +489 | +542 | +535 | +489 | +491 | 4.38×10¹⁵ |
| 600 | 3×10¹⁹ | −0.212 | +394 | +447 | +441 | +394 | +396 | 1.30×10¹⁶ |
| 600 | 10²⁰ | −0.148 | +288 | +345 | +338 | +288 | +290 | 4.24×10¹⁶ |
| 600 | 3×10²⁰ | −0.087 | +188 | +254 | +248 | +188 | +190 | 1.18×10¹⁷ |
| 600 | 10²¹ | −0.010 | +61 | +176 | +165 | +62 | +63 | 2.88×10¹⁷ |
| 900 | 10¹⁷ | −0.781 | +898 | +1103 | +981 | +898 | +899 | 2.66×10¹³ |
| 900 | 3×10¹⁷ | −0.696 | +803 | +1008 | +886 | +803 | +804 | 7.97×10¹³ |
| 900 | 10¹⁸ | −0.603 | +699 | +905 | +782 | +700 | +700 | 2.66×10¹⁴ |
| 900 | 3×10¹⁸ | −0.517 | +604 | +810 | +688 | +605 | +606 | 7.96×10¹⁴ |
| 900 | 10¹⁹ | −0.424 | +500 | +707 | +584 | +501 | +502 | 2.65×10¹⁵ |
| 900 | 3×10¹⁹ | −0.338 | +405 | +613 | +490 | +406 | +407 | 7.89×10¹⁵ |
| 900 | 10²⁰ | −0.243 | +300 | +512 | +387 | +301 | +301 | 2.57×10¹⁶ |
| 900 | 3×10²⁰ | −0.154 | +201 | +426 | +294 | +202 | +202 | 7.17×10¹⁶ |
| 900 | 10²¹ | −0.044 | +81 | +351 | +197 | +82 | +82 | 1.81×10¹⁷ |

With four different tenths of the k-points left out of the fit, the mean S at 300 K and 10¹⁹ holes per cm³ is +482.3, +482.3, +482.3 and +482.3.

With electrons, BoltzTraP2's sums give the following, with S in μV/K:

| T (K) | Net doping per cm³ | Fermi level into the band (eV) | S xx | S yy | S zz | Mean S | Mean S in the second model | σ/τ (S/(m s)) |
| --- | --- | --- | --- | --- | --- | --- | --- | --- |
| 300 | 10¹⁷ | −0.125 | −632 | −632 | −632 | −632 | −583 | 4.41×10¹⁵ |
| 300 | 3×10¹⁷ | −0.097 | −537 | −538 | −537 | −537 | −488 | 1.32×10¹⁶ |
| 300 | 10¹⁸ | −0.065 | −434 | −434 | −434 | −434 | −386 | 4.41×10¹⁶ |
| 300 | 3×10¹⁸ | −0.035 | −340 | −341 | −340 | −340 | −293 | 1.32×10¹⁷ |
| 300 | 10¹⁹ | +0.001 | −240 | −241 | −241 | −241 | −197 | 4.40×10¹⁷ |
| 300 | 3×10¹⁹ | +0.043 | −155 | −157 | −157 | −156 | −119 | 1.31×10¹⁸ |
| 300 | 10²⁰ | +0.117 | −81 | −84 | −85 | −84 | −54 | 4.24×10¹⁸ |
| 300 | 3×10²⁰ | +0.245 | −44 | −47 | −46 | −46 | −30 | 1.22×10¹⁹ |
| 600 | 10¹⁷ | −0.305 | −720 | −724 | −723 | −722 | −673 | 4.28×10¹⁵ |
| 600 | 3×10¹⁷ | −0.248 | −626 | −629 | −628 | −628 | −579 | 1.29×10¹⁶ |
| 600 | 10¹⁸ | −0.186 | −522 | −526 | −525 | −524 | −475 | 4.28×10¹⁶ |
| 600 | 3×10¹⁸ | −0.128 | −428 | −431 | −431 | −430 | −381 | 1.28×10¹⁷ |
| 600 | 10¹⁹ | −0.062 | −326 | −329 | −328 | −328 | −280 | 4.27×10¹⁷ |
| 600 | 3×10¹⁹ | +0.004 | −235 | −239 | −238 | −238 | −192 | 1.27×10¹⁸ |
| 600 | 10²⁰ | +0.099 | −146 | −150 | −149 | −148 | −108 | 4.17×10¹⁸ |
| 600 | 3×10²⁰ | +0.236 | −86 | −85 | −82 | −84 | −57 | 1.21×10¹⁹ |
| 900 | 10¹⁷ | −0.506 | −776 | −776 | −774 | −775 | −726 | 4.16×10¹⁵ |
| 900 | 3×10¹⁷ | −0.421 | −681 | −681 | −679 | −680 | −631 | 1.25×10¹⁶ |
| 900 | 10¹⁸ | −0.327 | −577 | −578 | −575 | −577 | −528 | 4.16×10¹⁶ |
| 900 | 3×10¹⁸ | −0.241 | −483 | −483 | −481 | −482 | −433 | 1.25×10¹⁷ |
| 900 | 10¹⁹ | −0.145 | −380 | −380 | −378 | −379 | −331 | 4.15×10¹⁷ |
| 900 | 3×10¹⁹ | −0.052 | −288 | −288 | −285 | −287 | −240 | 1.24×10¹⁸ |
| 900 | 10²⁰ | +0.067 | −193 | −191 | −188 | −191 | −148 | 4.08×10¹⁸ |
| 900 | 3×10²⁰ | +0.221 | −120 | −111 | −106 | −112 | −78 | 1.18×10¹⁹ |

With four different tenths of the k-points left out of the fit, the mean S at 300 K and 10¹⁹ electrons per cm³ is −240.2, −240.7, −240.6 and −240.0.

### Limits

The error bar on a Seebeck coefficient from the bands alone is its largest change when a tenth of the k-points is left out of the fit. That covers the sampling alone, and not the functional or the model. No power factor is given for holes. The holes' conductivity mass is over 3 electron masses, so they would go only about an atomic spacing between collisions, and band transport doesn't describe them. No power factor is given for electrons. It would need the static permittivity and the elastic constants of this cell from DFT. The holes are so heavy that they may hop, and the Seebeck coefficient of a band then doesn't apply. The bands are taken as rigid, and as they are at 0 K. Whether the crystal can be doped so far, or survives these temperatures, isn't decided here.
